# Simulated properties of Dy5Al2N3F12, polymorph S1 (part 2 of 2)

The nominal charges in Dy5Al2N3F12 are Dy +3, Al +3, N -3 and F -1. A structure search gave the polymorphs and their orderings their names. “The learned potential” is the interatomic potential of that search. PET-MAD and PET-OMat are open learned potentials, and are named wherever they're used. These logs supplement a report on the compound, whose other calculations supply the inputs that aren't derived here.

S1, an ordered state, as relaxed in r²SCAN+rVV10 with no U, in fractional coordinates:
P1; a 5.924, b 7.816, c 13.298, α 73.1, β 87.2, γ 81.1
Dy 0.170 0.961 0.090
Dy 0.671 0.048 0.913
Dy 0.836 0.928 0.351
Dy 0.352 0.827 0.531
Dy 0.842 0.365 0.472
Dy 0.336 0.272 0.651
Dy 0.222 0.800 0.799
Dy 0.718 0.601 0.205
Dy 0.820 0.537 0.754
Dy 0.316 0.292 0.252
Al 0.994 0.651 0.996
Al 0.494 0.645 0.008
Al 0.121 0.312 0.938
Al 0.619 0.248 0.066
N 0.031 0.556 0.885
N 0.528 0.440 0.119
N 0.384 0.180 0.005
N 0.883 0.183 0.998
N 0.221 0.792 0.976
N 0.720 0.767 0.027
F 0.450 0.035 0.384
F 0.145 0.759 0.424
F 0.646 0.178 0.578
F 0.214 0.328 0.488
F 0.520 0.736 0.692
F 0.096 0.696 0.664
F 0.720 0.815 0.516
F 0.950 0.413 0.621
F 0.120 0.288 0.801
F 0.617 0.090 0.203
F 0.966 0.102 0.433
F 0.588 0.366 0.340
F 0.934 0.811 0.216
F 0.437 0.022 0.786
F 0.224 0.019 0.625
F 0.016 0.436 0.311
F 0.477 0.525 0.565
F 0.715 0.652 0.377
F 0.093 0.095 0.237
F 0.592 0.328 0.766
F 0.399 0.766 0.215
F 0.904 0.978 0.787
F 0.544 0.590 0.884
F 0.041 0.474 0.120
Dy has 6 to 8 N/F at 2.14–2.47 Å; Al has 4 N/F at 1.82–1.88 Å.
By those neighbours, the Dy polyhedra share corners, edges and faces with one another and form a three-dimensional network; the Al polyhedra share corners with one another and form chains. All the bonds between cations and anions together form a three-dimensional network.

A calculation below may use another cell or other axes, or relax the structure again.

## Dopants and hydrogen in polymorph S1 of Dy₅Al₂N₃F₁₂

### The set-up

A dopant is useful if it takes a site as an ion of another charge, and leaves its spare electron or hole in a band. For each of the crystal's ions, the ion of one charge more or less that is nearest to it in tabulated radius, from a list of common dopants, was tried where one was near enough. Hydrogen, which gets into most crystals, was put between the sites.

The supercell of 88 atoms, the settings of VASP's r²SCAN+rVV10, the formation energy and the crystal's chemical potentials are those of the native point defects. There the perfect cell's energy was −1253.6769 eV, and HSE06's band edges gave E_v = 1.661 eV and a gap of 5.13 eV.

### The dopants' chemical potentials

Each dopant is as rich as it can be without forming its pure element, or one of a few of its binaries with the crystal's elements. Unlike the crystal's own competing phases, these keep their calculated energies. Its other compounds weren't calculated, and any that form first would raise its formation energy, so these values favour dissolving it. The transition levels don't depend on that. A substitute was tried ionised and neutral, and with one more carrier if the neutral one kept its first, since two carriers together can be cheaper than one.

VASP's last line for each pure dopant is this, with the cell that it's for.

```
Ge2     1 F= -.27570389E+02 E0= -.27570388E+02  d E =-.188582E-05
Cd2     1 F= -.39438721E+02 E0= -.39436471E+02  d E =-.450003E-02
O2      1 F= -.11352063E+02 E0= -.11352063E+02  d E =-.307837E-23  mag=     2.0000
Mg2     1 F= -.80578699E+01 E0= -.80561266E+01  d E =-.348668E-02
Zr2     1 F= -.45071006E+02 E0= -.45065775E+02  d E =-.104626E-01
H2      1 F= -.68199768E+01 E0= -.68199768E+01  d E =-.303716E-40
```

So for each atom they have −13.7852 eV for Ge, −19.7182 eV for Cd, −5.6760 eV for O, −4.0281 eV for Mg, −22.5329 eV for Zr and −3.4100 eV for H.

For the binaries it printed these.

```
Ge6N8       1 F= -.15694368E+03 E0= -.15694368E+03  d E =-.573582E-29
Ge1F4       1 F= -.37450761E+02 E0= -.37450761E+02  d E =-.332288E-23
Ge4F8       1 F= -.10403538E+03 E0= -.10403538E+03  d E =-.906922E-25
Cd1F2       1 F= -.32878309E+02 E0= -.32878309E+02  d E =-.251808E-15
Dy6O9       1 F= -.30140029E+03 E0= -.30140029E+03  d E =-.394770E-24
O6Al4       1 F= -.95180504E+02 E0= -.95180504E+02  d E =-.672310E-20
Mg6N4       1 F= -.69337620E+02 E0= -.69337620E+02  d E =-.202468E-16
Mg2F4       1 F= -.42684270E+02 E0= -.42684270E+02  d E =-.179297E-44
Zr12N16     1 F= -.46676631E+03 E0= -.46676631E+03  d E =-.127989E-52
Zr1N1       1 F= -.35569822E+02 E0= -.35568320E+02  d E =-.300425E-02
Zr4F16      1 F= -.21690929E+03 E0= -.21690929E+03  d E =-.135928E-27
Dy6H18      1 F= -.26968986E+03 E0= -.26968986E+03  d E =-.230875E-07
Dy1H2       1 F= -.41026930E+02 E0= -.41024664E+02  d E =-.453161E-02
Al2H6       1 F= -.34442624E+02 E0= -.34442624E+02  d E =-.440428E-35
H12N4       1 F= -.82471765E+02 E0= -.82471765E+02  d E =-.124775E-30
F2H2        1 F= -.19069991E+02 E0= -.19069991E+02  d E =-.144227E-22
```

A binary D_m X_n with a formation energy ΔH from the pure elements allows at most Δμ(D) = (ΔH − n Δμ(X))/m.

| Binary | ΔH (eV for its formula) | Most Δμ of the dopant, F-rich (eV) | Most Δμ of the dopant, F-poor (eV) |
|---|---|---|---|
| Ge₃N₄ | −1.44 | −0.68 | 3.45 |
| GeF₄ | −12.24 | 5.80 | 9.93 |
| GeF₂ | −6.51 | 2.51 | 4.57 |
| CdF₂ | −7.45 | 1.57 | 3.64 |
| Dy₂O₃ | −19.98 | −3.97 | −6.04 |
| Al₂O₃ | −17.23 | −3.55 | −5.61 |
| Mg₃N₂ | −4.75 | −1.68 | 0.38 |
| MgF₂ | −11.60 | −2.58 | −0.52 |
| Zr₃N₄ | −13.42 | −4.67 | −0.55 |
| ZrN | −4.12 | −4.27 | −1.17 |
| ZrF₄ | −20.27 | −2.23 | 1.90 |
| DyH₃ | −2.99 | 0.35 | −0.68 |
| DyH₂ | −2.47 | 0.78 | −0.77 |
| AlH₃ | −0.32 | 0.99 | −0.04 |
| H₃N | −1.47 | −0.54 | 0.49 |
| HF | −3.27 | 1.24 | 2.27 |

The lowest limit counts, and the pure element's is 0.

| Dopant | Δμ, F-rich (eV) | Δμ, F-poor (eV) |
|---|---|---|
| Ge | −0.68, by Ge₃N₄ | 0.00, by Ge |
| Cd | 0.00, by Cd | 0.00, by Cd |
| O | −3.97, by Dy₂O₃ | −6.04, by Dy₂O₃ |
| Mg | −2.58, by MgF₂ | −0.52, by MgF₂ |
| Zr | −4.67, by Zr₃N₄ | −1.17, by ZrN |
| H | −0.54, by H₃N | −0.77, by DyH₂ |

### Choosing each dopant's site

Each was first relaxed on every distinct site, neutral, in the potential PET-OMat, which returned these energies in eV. A star marks a relaxation that hadn't ended. An element's distinct sites are numbered, and so are the voids between the atoms, the widest first.

| Dopant | Sites |
|---|---|
| Ge-on-Al substitute | Al1 −596.490; Al2 −596.493; Al3 −596.511; Al4 −596.514 |
| Cd-on-Dy substitute | Dy1 −588.535; Dy2 −588.544; Dy3 −587.846; Dy4 −588.008; Dy5 −587.983; Dy6 −587.871; Dy7 −588.237; Dy8 −588.218; Dy9 −588.658; Dy10 −588.623 |
| O-on-N substitute | N1 −598.213; N2 −598.217; N3 −598.198; N4 −598.202; N5 −598.385; N6 −598.381 |
| O-on-F substitute | F1 −600.002; F2 −599.305; F3 −599.275; F4 −599.044; F5 −599.876; F6 −599.925; F7 −599.046; F8 −600.000; F9 −600.050; F10 −600.027; F11 −599.769; F12 −599.920; F13 −599.509; F14 −599.524; F15 −599.712; F16 −599.851; F17 −599.833; F18 −599.673; F19 −599.661; F20 −599.650; F21 −598.875; F22 −598.897; F23 −600.000; F24 −599.987 |
| Mg-on-Al substitute | Al1 −593.729; Al2 −593.721; Al3 −593.977; Al4 −593.987 |
| Zr-on-Dy substitute | Dy1 −602.052; Dy2 −602.027; Dy3 −599.782; Dy4 −599.674; Dy5 −599.657; Dy6 −599.717; Dy7 −601.167; Dy8 −601.172; Dy9 −600.321; Dy10 −600.294 |
| H interstitial | void 1 −599.132*; void 2 −599.154*; void 3 −599.215; void 4 −599.199; void 5 −600.056; void 6 −599.166*; void 7 −601.432; void 8 −599.270* |

Together these 66 relaxations took 2 min of wall time on 60 CPU cores.

### The dopants, one by one

Each cell's orbitals, correction and error bar are found as for the native defects.

#### The Ge-on-Al substitute, on site Al4

##### Charge +1

VASP printed this energy after each step of the relaxation, in eV, and then these last iterations.

```
   1 F= -.12614121E+04 E0= -.12614121E+04  d E =-.212371E-42
   1 F= -.12616589E+04 E0= -.12616589E+04  d E =-.126166E+04
   2 F= -.12618798E+04 E0= -.12618798E+04  d E =-.126188E+04
   3 F= -.12618990E+04 E0= -.12618990E+04  d E =-.126190E+04
   4 F= -.12619130E+04 E0= -.12619130E+04  d E =-.126191E+04
   5 F= -.12619204E+04 E0= -.12619204E+04  d E =-.126192E+04
   6 F= -.12619226E+04 E0= -.12619226E+04  d E =-.126192E+04
   7 F= -.12619232E+04 E0= -.12619232E+04  d E =-.126192E+04
   1 F= -.12619236E+04 E0= -.12619236E+04  d E =-.111867E-20

       N       E                     dE             d eps       ncg     rms          rms(c)
DAV:   1    -0.126194501913E+04   -0.12619E+04   -0.13839E+00   648   0.303E+00    0.799E-01
DAV:   2    -0.126193339223E+04    0.11627E-01   -0.81227E-02   656   0.720E-01    0.530E-01
DAV:   3    -0.126192414231E+04    0.92499E-02   -0.11874E-02   656   0.422E-01    0.202E-01
DAV:   4    -0.126192359605E+04    0.54626E-03   -0.11495E-02   680   0.295E-01    0.100E-01
DAV:   5    -0.126192364948E+04   -0.53432E-04   -0.16984E-03   664   0.103E-01
   1 F= -.12619236E+04 E0= -.12619236E+04  d E =-.111867E-20

  free  energy   TOTEN  =     -1261.92364948 eV
  energy  without entropy=    -1261.92364948  energy(sigma->0) =    -1261.92364948
```

At this charge every ion could keep its nominal one. It started from the perfect crystal's positions, slightly shaken. In 9 steps F fell by 0.51 eV, E0 ended at −1261.9236 eV, and the largest force ended at 0.031 eV/Å. Its electrons are even in number, and this run had no unpaired spins. The relaxation and the second sampling of k took 8 min of wall time on 16 CPU cores.

Its atoms are N 1 to 12, F 13 to 60, Al 61 to 67, Ge 68 and Dy 69 to 88. These are the relaxed atoms nearest to the defect, and any others that moved far.

| Atom | From the defect (Å) | Offset x, y, z (Å) | Moved (Å) |
|---|---|---|---|
| Ge68 (the defect's) | 0.00 | 0.00 0.00 0.00 | 0.13 |
| N2 | 1.81 | −0.27 1.63 0.74 | 0.05 |
| N4 | 1.82 | 1.45 −0.80 −0.75 | 0.01 |
| N3 | 1.84 | −1.49 −0.81 −0.70 | 0.04 |
| F22 | 2.03 | −0.14 −0.74 1.89 | 0.06 |
| F35 | 2.91 | −0.15 1.91 −2.19 | 0.02 |
| Dy70 | 2.93 | 0.00 −2.25 −1.89 | 0.08 |
| Al62 | 2.95 | −0.30 2.86 −0.65 | 0.07 |
| Dy78 | 3.18 | −1.63 1.00 2.54 | 0.06 |
| Al63 | 3.35 | −2.98 −0.04 −1.54 | 0.04 |
| Al66 | 3.38 | 3.01 −0.02 −1.54 | 0.04 |
| F60 | 3.47 | 2.79 1.89 0.79 | 0.04 |
| F55 | 3.62 | 2.76 −0.58 2.27 | 0.02 |
| F36 | 3.71 | −3.08 1.90 0.81 | 0.01 |

VASP's levels round the last filled one were these, in eV.

```
 k-point     1 :       0.2300   -0.2720    0.2500
  band No.  band energies     occupation
    295       1.6965      2.00000
    296       1.7223      2.00000
    297       1.7871      2.00000
    298       1.9485      2.00000
    299       2.0465      2.00000
    300       2.1749      2.00000
    301       6.5306      0.00000
    302       6.9008      0.00000
    303       7.0135      0.00000
    304       7.1084      0.00000
    305       7.1310      0.00000
    306       7.1966      0.00000
```

The mean potential at the atoms differs from the perfect cell's so that +0.030 eV is added to each, and the perfect cell's highest filled level, 2.259 eV, is taken away. The shares are from VASP's projections on the atoms.

| Band | Level (eV) | Filling | Atoms spanned | Largest shares |
|---|---|---|---|---|
| 300 | −0.05 | 1.00 | 11.8 | N8 21%, N1 10%, N9 9% |
| 301 | 4.30 | 0.00 | 12.4 | Ge68 17%, Dy78 15%, Dy70 11% |

VASP's potentials at the atoms were these, in eV.

```
       1 -66.1756       2 -67.1456       3 -67.0740       4 -67.1941       5 -66.1565
       6 -66.1889       7 -66.1969       8 -66.1260       9 -66.1881      10 -66.1963
      11 -66.0936      12 -66.0840      13 -81.9467      14 -81.3047      15 -81.2784
      16 -80.8501      17 -82.1217      18 -81.7699      19 -80.9223      20 -81.9567
      21 -82.2063      22 -82.1615      23 -81.2846      24 -81.8753      25 -81.8435
      26 -81.7689      27 -81.5714      28 -82.1002      29 -81.4278      30 -81.6160
      31 -81.6396      32 -81.4964      33 -81.1546      34 -80.9059      35 -82.2752
      36 -82.1328      37 -81.9249      38 -81.3218      39 -81.2530      40 -80.8571
      41 -82.1120      42 -81.7973      43 -80.9053      44 -81.9290      45 -82.2365
      46 -82.1860      47 -81.2928      48 -81.7462      49 -81.6198      50 -81.6247
      51 -81.5918      52 -82.1094      53 -81.4250      54 -81.5420      55 -81.5902
      56 -81.5443      57 -80.9131      58 -81.0998      59 -82.1104      60 -82.1684
      61 -78.2878      62 -78.4911      63 -78.6924      64 -78.2554      65 -78.2240
      66 -78.7355      67 -78.5139      68 -37.6375      69 -38.2157      70 -38.3591
      71 -39.4754      72 -39.5584      73 -39.5728      74 -39.5163      75 -38.6038
      76 -38.7890      77 -39.3840      78 -39.6682      79 -38.1837      80 -38.0637
      81 -39.4327      82 -39.5422      83 -39.5112      84 -39.5057      85 -38.5798
      86 -38.5391      87 -39.3720      88 -39.3557
```

The point-charge model gives +0.186 eV for the images. Beyond 4.52 Å the 55 far atoms' potentials differ from the model's by +0.024 V, with a scatter of 0.055 V. So E_corr = 0.186 − (+1)(0.024) = +0.162 eV.

E_defect − E_perfect = −1261.9236 − (−1253.6769) = −8.247 eV.

With the second sampling of k the same atoms gave this.

```
   1 F= -.12618705E+04 E0= -.12618705E+04  d E =-.122321E-24
```

There the difference is −1261.8705 − (−1253.6186) = −8.252 eV. The error bar is √(0.005² + 0.055² + 0.002²), which is rounded to 0.06 eV.

Against the pure elements, with E_F = 0, E_f = −8.247 + (0.162) + (−6.668) − (−13.785) + (+1)(1.661) = 0.69 ± 0.06 eV. It becomes 0.69 + (−3.29) − (−0.68) = −1.91 eV when F-rich and 0.69 + (−0.19) − (0.00) = 0.50 eV when F-poor.

##### Charge 0

VASP printed this energy after each step of the relaxation, in eV, and then these last iterations.

```
   1 F= -.12554080E+04 E0= -.12554080E+04  d E =-.296786E-36  mag=     1.0000
   1 F= -.12558370E+04 E0= -.12558370E+04  d E =-.125584E+04  mag=     1.0000
   2 F= -.12560531E+04 E0= -.12560531E+04  d E =-.125605E+04  mag=     1.0000
   3 F= -.12561445E+04 E0= -.12561445E+04  d E =-.125614E+04  mag=     1.0000
   4 F= -.12562663E+04 E0= -.12562663E+04  d E =-.125627E+04  mag=     1.0000
   5 F= -.12563622E+04 E0= -.12563622E+04  d E =-.125636E+04  mag=     1.0000
   6 F= -.12564329E+04 E0= -.12564329E+04  d E =-.125643E+04  mag=     1.0000
   7 F= -.12564498E+04 E0= -.12564498E+04  d E =-.125645E+04  mag=     1.0000
   8 F= -.12564444E+04 E0= -.12564444E+04  d E =-.125644E+04  mag=     1.0000
   9 F= -.12564734E+04 E0= -.12564734E+04  d E =-.125647E+04  mag=     1.0000
  10 F= -.12564804E+04 E0= -.12564804E+04  d E =-.125648E+04  mag=     1.0000
  11 F= -.12564839E+04 E0= -.12564839E+04  d E =-.125648E+04  mag=     1.0000
  12 F= -.12564880E+04 E0= -.12564880E+04  d E =-.125649E+04  mag=     1.0000
  13 F= -.12560208E+04 E0= -.12560208E+04  d E =-.125602E+04  mag=     1.0000
  14 F= -.12564867E+04 E0= -.12564867E+04  d E =-.125649E+04  mag=     1.0000
  15 F= -.12564874E+04 E0= -.12564874E+04  d E =-.125649E+04  mag=     1.0000
  16 F= -.12562503E+04 E0= -.12562503E+04  d E =-.125625E+04  mag=     1.0000
  17 F= -.12564869E+04 E0= -.12564869E+04  d E =-.125649E+04  mag=     1.0000
  18 F= -.12564877E+04 E0= -.12564877E+04  d E =-.125649E+04  mag=     1.0000
   1 F= -.12564880E+04 E0= -.12564880E+04  d E =-.193647E-22  mag=     1.0000

       N       E                     dE             d eps       ncg     rms          rms(c)
DAV:   1    -0.125648801714E+04   -0.12565E+04   -0.11153E-06   704   0.247E-03    0.135E-03
DAV:   2    -0.125648801722E+04   -0.80108E-07   -0.17214E-07   672   0.122E-03    0.105E-03
DAV:   3    -0.125648801725E+04   -0.26375E-07   -0.61515E-08   656   0.703E-04
   1 F= -.12564880E+04 E0= -.12564880E+04  d E =-.193647E-22  mag=     1.0000

  free  energy   TOTEN  =     -1256.48801725 eV
  energy  without entropy=    -1256.48801725  energy(sigma->0) =    -1256.48801725
```

It has 1 electron more than the nominal charges would give. It started from PET-OMat's structure, with the bonds round one or two ions bent to hold the extra charge, slightly shaken. In 20 steps F fell by 1.08 eV, E0 ended at −1256.4880 eV, and the largest force ended at 0.083 eV/Å. The cell's moment is 1.00 μB. The relaxation and the second sampling of k took 52 min of wall time on 16 CPU cores.

Its atoms are N 1 to 12, F 13 to 60, Al 61 to 67, Ge 68 and Dy 69 to 88. These are the relaxed atoms nearest to the defect, and any others that moved far or hold much spin, with the moments that VASP found in their spheres.

| Atom | From the defect (Å) | Offset x, y, z (Å) | Moved (Å) | Moment (μB) |
|---|---|---|---|---|
| Ge68 (the defect's) | 0.00 | 0.00 0.00 0.00 | 0.17 | 0.29 |
| N2 | 1.89 | −0.40 1.71 0.69 | 0.06 | 0.08 |
| N3 | 1.92 | −1.62 −0.66 −0.79 | 0.05 | 0.04 |
| N4 | 1.92 | 1.32 −0.62 −1.25 | 0.40 | 0.14 |
| F22 | 2.50 | −0.79 −0.92 2.19 | 0.75 | 0.04 |
| Dy70 | 2.92 | −0.24 −2.08 −2.03 | 0.12 | 0.00 |
| Al62 | 3.04 | −0.44 2.92 −0.72 | 0.02 | 0.01 |
| F35 | 3.07 | −0.29 2.02 −2.29 | 0.02 | 0.00 |
| Dy78 | 3.20 | −1.77 1.08 2.44 | 0.07 | 0.00 |
| Dy69 | 3.37 | 2.70 −2.00 0.26 | 0.11 | 0.00 |
| F55 | 3.40 | 2.58 −0.41 2.17 | 0.03 | 0.01 |
| Al66 | 3.43 | 2.97 0.14 −1.71 | 0.18 | 0.00 |
| F60 | 3.46 | 2.68 2.07 0.72 | 0.03 | 0.00 |
| Al63 | 3.50 | −3.11 0.09 −1.61 | 0.01 | 0.01 |
| F57 | 4.44 | −2.13 −3.39 1.92 | 0.38 | 0.00 |
| F13 | 4.54 | −1.20 −0.10 4.37 | 0.40 | 0.00 |

VASP's levels round the last filled one were these, in eV.

```
 spin component 1
 k-point     1 :       0.2300   -0.2720    0.2500
  band No.  band energies     occupation
    296       1.7740      1.00000
    297       1.8187      1.00000
    298       1.9846      1.00000
    299       2.0548      1.00000
    300       2.1643      1.00000
    301       4.0933      1.00000
    302       6.7562      0.00000
    303       6.8876      0.00000
    304       6.9385      0.00000
    305       7.0527      0.00000
    306       7.1278      0.00000
    307       7.1685      0.00000
 spin component 2
 k-point     1 :       0.2300   -0.2720    0.2500
  band No.  band energies     occupation
    295       1.7013      1.00000
    296       1.8032      1.00000
    297       1.8440      1.00000
    298       2.0148      1.00000
    299       2.0736      1.00000
    300       2.1820      1.00000
    301       5.4746      0.00000
    302       6.8245      0.00000
    303       6.9169      0.00000
    304       6.9614      0.00000
    305       7.0603      0.00000
    306       7.1354      0.00000
```

The mean potential at the atoms differs from the perfect cell's so that +0.024 eV is added to each, and the perfect cell's highest filled level, 2.259 eV, is taken away. The shares are from VASP's projections on the atoms.

| Spin | Band | Level (eV) | Filling | Atoms spanned | Largest shares |
|---|---|---|---|---|---|
| up | 301 | 1.86 | 1.00 | 4.8 | Ge68 39%, N4 18%, N2 11% |
| up | 302 | 4.52 | 0.00 | 12.1 | Dy78 22%, Ge68 10%, Dy77 9% |
| down | 300 | −0.05 | 1.00 | 16.6 | N8 15%, N7 10%, N1 6% |
| down | 301 | 3.24 | 0.00 | 5.6 | Ge68 37%, N4 15%, N2 10% |

E_defect − E_perfect = −1256.4880 − (−1253.6769) = −2.811 eV.

With the second sampling of k the same atoms gave this.

```
   1 F= -.12564319E+04 E0= -.12564319E+04  d E =-.421217E-15  mag=     1.0000
```

There the difference is −1256.4319 − (−1253.6186) = −2.813 eV. The error bar is √(0.002² + 0.003²), which is rounded to 0.01 eV.

Against the pure elements, with E_F = 0, E_f = −2.811 + (−6.668) − (−13.785) = 4.31 ± 0.01 eV. It becomes 4.31 + (−3.29) − (−0.68) = 1.70 eV when F-rich and 4.31 + (−0.19) − (0.00) = 4.11 eV when F-poor.

##### Charge −1

VASP printed this energy after each step of the relaxation, in eV, and then these last iterations.

```
   1 F= -.12508511E+04 E0= -.12508511E+04  d E =-.134916E-14
   1 F= -.12518393E+04 E0= -.12518393E+04  d E =-.125184E+04
   2 F= -.12519803E+04 E0= -.12519803E+04  d E =-.125198E+04
   3 F= -.12520328E+04 E0= -.12520328E+04  d E =-.125203E+04
   4 F= -.12520643E+04 E0= -.12520643E+04  d E =-.125206E+04
   5 F= -.12520927E+04 E0= -.12520927E+04  d E =-.125209E+04
   6 F= -.12521095E+04 E0= -.12521095E+04  d E =-.125211E+04
   7 F= -.12521405E+04 E0= -.12521405E+04  d E =-.125214E+04
   8 F= -.12521634E+04 E0= -.12521634E+04  d E =-.125216E+04
   9 F= -.12522511E+04 E0= -.12522511E+04  d E =-.125225E+04
  10 F= -.12522478E+04 E0= -.12522478E+04  d E =-.125225E+04
  11 F= -.12523304E+04 E0= -.12523304E+04  d E =-.125233E+04
  12 F= -.12523892E+04 E0= -.12523892E+04  d E =-.125239E+04
  13 F= -.12524889E+04 E0= -.12524889E+04  d E =-.125249E+04
  14 F= -.12525524E+04 E0= -.12525524E+04  d E =-.125255E+04
  15 F= -.12526535E+04 E0= -.12526535E+04  d E =-.125265E+04
  16 F= -.12527329E+04 E0= -.12527329E+04  d E =-.125273E+04
  17 F= -.12528100E+04 E0= -.12528100E+04  d E =-.125281E+04
  18 F= -.12528773E+04 E0= -.12528773E+04  d E =-.125288E+04
  19 F= -.12528991E+04 E0= -.12528991E+04  d E =-.125290E+04
  20 F= -.12529094E+04 E0= -.12529094E+04  d E =-.125291E+04
  21 F= -.12529143E+04 E0= -.12529143E+04  d E =-.125291E+04
  22 F= -.12529174E+04 E0= -.12529174E+04  d E =-.125292E+04
  23 F= -.12529207E+04 E0= -.12529207E+04  d E =-.125292E+04
  24 F= -.12529247E+04 E0= -.12529247E+04  d E =-.125292E+04
  25 F= -.12529303E+04 E0= -.12529303E+04  d E =-.125293E+04
  26 F= -.12529384E+04 E0= -.12529384E+04  d E =-.125294E+04
  27 F= -.12529478E+04 E0= -.12529478E+04  d E =-.125295E+04
  28 F= -.12529634E+04 E0= -.12529634E+04  d E =-.125296E+04
  29 F= -.12529728E+04 E0= -.12529728E+04  d E =-.125297E+04
  30 F= -.12529847E+04 E0= -.12529847E+04  d E =-.125298E+04
  31 F= -.12529968E+04 E0= -.12529968E+04  d E =-.125300E+04
  32 F= -.12529816E+04 E0= -.12529816E+04  d E =-.125298E+04
  33 F= -.12530052E+04 E0= -.12530052E+04  d E =-.125301E+04
  34 F= -.12530069E+04 E0= -.12530069E+04  d E =-.125301E+04
  35 F= -.12530106E+04 E0= -.12530106E+04  d E =-.125301E+04
   1 F= -.12530125E+04 E0= -.12530125E+04  d E =-.212009E-35

       N       E                     dE             d eps       ncg     rms          rms(c)
...
DAV:   5    -0.125301621387E+04   -0.48881E-02   -0.85120E-02   672   0.707E-01    0.532E-01
DAV:   6    -0.125301380174E+04    0.24121E-02   -0.14831E-02   696   0.318E-01    0.311E-01
DAV:   7    -0.125301305872E+04    0.74302E-03   -0.59290E-03   720   0.235E-01    0.173E-01
DAV:   8    -0.125301230448E+04    0.75424E-03   -0.23797E-03   632   0.314E-01    0.936E-02
DAV:   9    -0.125301248277E+04   -0.17829E-03   -0.40208E-03   720   0.176E-01    0.122E-01
DAV:  10    -0.125301250220E+04   -0.19429E-04   -0.45333E-04   432   0.525E-02
   1 F= -.12530125E+04 E0= -.12530125E+04  d E =-.212009E-35

  free  energy   TOTEN  =     -1253.01250220 eV
  energy  without entropy=    -1253.01250220  energy(sigma->0) =    -1253.01250220
```

It has 2 electrons more than the nominal charges would give. It started from the neutral state's atoms. In 37 steps F fell by 2.16 eV, E0 ended at −1253.0125 eV, and the largest force ended at 0.038 eV/Å. Its electrons are even in number, and this run had no unpaired spins. The relaxation and the second sampling of k took 40 min of wall time on 16 CPU cores.

Its atoms are N 1 to 12, F 13 to 60, Al 61 to 67, Ge 68 and Dy 69 to 88. These are the relaxed atoms nearest to the defect, and any others that moved far.

| Atom | From the defect (Å) | Offset x, y, z (Å) | Moved (Å) |
|---|---|---|---|
| Ge68 (the defect's) | 0.00 | 0.00 0.00 0.00 | 0.43 |
| N4 | 1.94 | 1.38 −0.56 −1.24 | 0.07 |
| N2 | 1.94 | −0.33 1.90 0.26 | 0.09 |
| N3 | 2.03 | −1.60 −0.54 −1.13 | 0.09 |
| Dy78 | 2.84 | −1.71 1.24 1.89 | 0.11 |
| Dy70 | 2.97 | −0.14 −1.87 −2.31 | 0.11 |
| F22 | 3.08 | −1.38 −2.36 1.41 | 2.15 |
| F55 | 3.18 | 2.63 −0.39 1.75 | 0.03 |
| Al62 | 3.26 | −0.38 3.02 −1.17 | 0.06 |
| F49 | 3.38 | 1.37 −2.71 1.49 | 0.07 |
| Dy69 | 3.48 | 2.89 −1.94 −0.09 | 0.07 |
| Dy81 | 3.50 | 0.92 −1.28 3.12 | 0.13 |
| F60 | 3.50 | 2.74 2.16 0.27 | 0.08 |
| F35 | 3.53 | −0.23 2.17 −2.77 | 0.10 |
| F52 | 4.25 | 2.40 2.25 2.70 | 0.36 |
| F57 | 5.58 | −2.30 −4.48 2.40 | 1.77 |
| F47 | 5.76 | −3.60 0.27 4.49 | 0.40 |
| F48 | 6.42 | −5.45 1.34 3.11 | 0.87 |

VASP's levels round the last filled one were these, in eV.

```
 k-point     1 :       0.2300   -0.2720    0.2500
  band No.  band energies     occupation
    296       1.8659      2.00000
    297       1.9299      2.00000
    298       2.0450      2.00000
    299       2.1403      2.00000
    300       2.2685      2.00000
    301       3.1796      2.00000
    302       6.6648      0.00000
    303       6.8165      0.00000
    304       6.9447      0.00000
    305       6.9912      0.00000
    306       7.0718      0.00000
    307       7.1269      0.00000
```

The mean potential at the atoms differs from the perfect cell's so that +0.017 eV is added to each, and the perfect cell's highest filled level, 2.259 eV, is taken away. The shares are from VASP's projections on the atoms.

| Band | Level (eV) | Filling | Atoms spanned | Largest shares |
|---|---|---|---|---|
| 301 | 0.94 | 1.00 | 7.1 | Ge68 29%, N2 15%, N4 10% |
| 302 | 4.42 | 0.00 | 5 | Dy78 35%, Dy81 26%, Ge68 6% |

VASP's potentials at the atoms were these, in eV.

```
       1 -66.2601       2 -66.4074       3 -66.4205       4 -66.5823       5 -66.1186
       6 -66.1540       7 -66.3064       8 -65.9894       9 -66.2027      10 -66.2101
      11 -66.1506      12 -66.0192      13 -82.0002      14 -81.2886      15 -81.5484
      16 -81.1899      17 -82.1102      18 -82.0039      19 -80.9836      20 -82.0367
      21 -82.3888      22 -80.6150      23 -81.2523      24 -81.6692      25 -81.6776
      26 -81.7982      27 -81.7849      28 -82.0637      29 -81.5400      30 -81.4971
      31 -81.5360      32 -81.7716      33 -81.0193      34 -81.1424      35 -82.3515
      36 -82.1230      37 -81.7726      38 -81.1337      39 -81.6020      40 -81.0863
      41 -82.0636      42 -81.9462      43 -80.8852      44 -82.0444      45 -82.3870
      46 -82.1108      47 -81.7155      48 -81.5303      49 -81.6559      50 -81.7727
      51 -81.7896      52 -82.0359      53 -81.3338      54 -81.6153      55 -81.2806
      56 -81.6738      57 -80.5046      58 -81.0016      59 -82.4461      60 -82.1525
      61 -78.3366      62 -78.3260      63 -78.6960      64 -78.2881      65 -78.2598
      66 -78.7184      67 -78.4353      68 -36.1904      69 -38.1538      70 -38.0643
      71 -39.6000      72 -39.6952      73 -39.7126      74 -39.6660      75 -38.7202
      76 -38.6628      77 -39.5914      78 -39.1943      79 -38.1370      80 -38.0976
      81 -39.5963      82 -39.6041      83 -39.7374      84 -39.6804      85 -38.7577
      86 -38.5824      87 -39.5688      88 -38.9979
```

The point-charge model gives +0.186 eV for the images. Beyond 4.52 Å the 60 far atoms' potentials differ from the model's by −0.040 V, with a scatter of 0.150 V. So E_corr = 0.186 − (−1)(−0.040) = +0.146 eV.

E_defect − E_perfect = −1253.0125 − (−1253.6769) = 0.664 eV.

With the second sampling of k the same atoms gave this.

```
   1 F= -.12529660E+04 E0= -.12529660E+04  d E =-.684603E-26
```

There the difference is −1252.9660 − (−1253.6186) = 0.653 eV. The error bar is √(0.012² + 0.150² + 0.001²), which is rounded to 0.15 eV.

Against the pure elements, with E_F = 0, E_f = 0.664 + (0.146) + (−6.668) − (−13.785) + (−1)(1.661) = 6.27 ± 0.15 eV. It becomes 6.27 + (−3.29) − (−0.68) = 3.66 eV when F-rich and 6.27 + (−0.19) − (0.00) = 6.07 eV when F-poor.

##### Its transition levels

Its lowest states cross where E_F = (6.27 − (0.69))/2 = 2.79 eV, from +1 to −1.

#### The Cd-on-Dy substitute, on site Dy9

##### Charge +1, with two parallel spins

VASP printed this energy after each step of the relaxation, in eV, and then these last iterations.

```
   1 F= -.12364601E+04 E0= -.12364600E+04  d E =-.803257E-04  mag=     2.0000
   1 F= -.12365360E+04 E0= -.12365360E+04  d E =-.123654E+04  mag=     2.0000
   2 F= -.12366467E+04 E0= -.12366467E+04  d E =-.123665E+04  mag=     2.0000
   3 F= -.12366495E+04 E0= -.12366495E+04  d E =-.123665E+04  mag=     2.0000
   4 F= -.12366542E+04 E0= -.12366542E+04  d E =-.123665E+04  mag=     2.0000
   5 F= -.12362168E+04 E0= -.12362168E+04  d E =-.123622E+04  mag=     2.0000
   6 F= -.12366463E+04 E0= -.12366463E+04  d E =-.123665E+04  mag=     2.0000
   7 F= -.12366409E+04 E0= -.12366409E+04  d E =-.123664E+04  mag=     2.0000
   8 F= -.12366547E+04 E0= -.12366547E+04  d E =-.123665E+04  mag=     2.0000
   9 F= -.12363144E+04 E0= -.12363144E+04  d E =-.123631E+04  mag=     2.0000
  10 F= -.12366581E+04 E0= -.12366581E+04  d E =-.123666E+04  mag=     2.0000
  11 F= -.12366526E+04 E0= -.12366526E+04  d E =-.123665E+04  mag=     2.0000
  12 F= -.12365899E+04 E0= -.12365899E+04  d E =-.123659E+04  mag=     2.0000
   1 F= -.12366540E+04 E0= -.12366540E+04  d E =-.518686E-07  mag=     2.0000

       N       E                     dE             d eps       ncg     rms          rms(c)
DAV:   1    -0.123665401731E+04   -0.12367E+04   -0.14660E-03   752   0.676E-02    0.118E-01
DAV:   2    -0.123665399851E+04    0.18805E-04   -0.14958E-04   752   0.376E-02    0.922E-02
DAV:   3    -0.123665400349E+04   -0.49817E-05   -0.40110E-05   728   0.169E-02
   1 F= -.12366540E+04 E0= -.12366540E+04  d E =-.518686E-07  mag=     2.0000

  free  energy   TOTEN  =     -1236.65400349 eV
  energy  without entropy=    -1236.65400344  energy(sigma->0) =    -1236.65400347
```

It started from the neutral state's atoms. In 14 steps F fell by 0.19 eV, E0 ended at −1236.6540 eV, and the largest force ended at 0.153 eV/Å. The cell's moment was held at 2.00 μB. The relaxation and the second sampling of k took 41 min of wall time on 16 CPU cores.

Its atoms are N 1 to 12, F 13 to 60, Al 61 to 68, Cd 69 and Dy 70 to 88. These are the relaxed atoms nearest to the defect, and any others that moved far or hold much spin, with the moments that VASP found in their spheres.

| Atom | From the defect (Å) | Offset x, y, z (Å) | Moved (Å) | Moment (μB) |
|---|---|---|---|---|
| Cd69 (the defect's) | 0.00 | 0.00 0.00 0.00 | 0.06 | 0.01 |
| F17 | 2.18 | −1.61 1.24 −0.79 | 0.12 | 0.00 |
| N7 | 2.27 | 1.29 0.64 1.75 | 0.12 | 0.41 |
| F20 | 2.29 | 0.53 −1.48 −1.67 | 0.09 | 0.00 |
| F32 | 2.31 | −1.66 −1.60 0.11 | 0.11 | 0.00 |
| F42 | 2.42 | 1.98 0.79 −1.14 | 0.28 | 0.00 |
| F45 | 2.50 | 1.61 −1.81 0.65 | 0.18 | 0.00 |
| F35 | 2.51 | −1.56 0.94 1.72 | 0.10 | 0.01 |
| Al67 | 3.02 | 1.62 −1.09 2.30 | 0.11 | −0.01 |
| F19 | 3.33 | −0.35 1.33 −3.04 | 0.09 | 0.00 |
| F29 | 3.40 | −2.13 −0.85 −2.51 | 0.14 | 0.00 |
| Dy85 | 3.54 | 2.68 2.26 0.47 | 0.09 | 0.03 |
| N4 | 3.57 | 0.09 −1.73 3.13 | 0.03 | 0.13 |
| F34 | 3.78 | 1.05 3.61 0.43 | 0.03 | 0.00 |
| N8 | 6.30 | 4.27 0.69 4.59 | 0.07 | 0.25 |

VASP's levels round the last filled one were these, in eV.

```
 spin component 1
 k-point     1 :       0.2300   -0.2720    0.2500
  band No.  band energies     occupation
    297       1.3902      1.00000
    298       1.4318      1.00000
    299       1.4736      1.00000
    300       1.6265      1.00000
    301       1.7696      1.00000
    302       1.8585      1.00000
    303       6.0110      0.00000
    304       6.9217      0.00000
    305       6.9931      0.00000
    306       7.0870      0.00000
    307       7.1429      0.00000
    308       7.2370      0.00000
 spin component 2
 k-point     1 :       0.2300   -0.2720    0.2500
  band No.  band energies     occupation
    295       1.5112      1.00000
    296       1.5386      1.00000
    297       1.5723      1.00000
    298       1.7636      1.00000
    299       1.8794      1.00000
    300       2.0192      1.00000
    301       2.1594      0.00000
    302       2.4943      0.00000
    303       6.1196      0.00000
    304       6.9407      0.00000
    305       7.0138      0.00000
    306       7.0960      0.00000
```

The mean potential at the atoms differs from the perfect cell's so that +0.103 eV is added to each, and the perfect cell's highest filled level, 2.259 eV, is taken away. The shares are from VASP's projections on the atoms.

| Spin | Band | Level (eV) | Filling | Atoms spanned | Largest shares |
|---|---|---|---|---|---|
| up | 302 | −0.30 | 1.00 | 8.5 | N1 27%, N10 11%, N5 8% |
| up | 303 | 3.85 | 0.00 | 4.2 | Cd69 47%, N7 8%, F17 5% |
| down | 300 | −0.14 | 1.00 | 13.8 | N1 17%, N2 13%, N3 6% |
| down | 301 | 0.00 | 0.00 | 10.4 | N8 25%, N2 8%, N12 7% |
| down | 302 | 0.34 | 0.00 | 5 | N7 41%, N4 13%, Dy85 9% |
| down | 303 | 3.96 | 0.00 | 4.7 | Cd69 44%, N7 10%, F17 5% |

The orbital that holds the hole, or part of it, spans 10.4 atoms and lies near the valence band's edge, so the hole has gone to the band. From this start the defect doesn't localise that carrier, so this isn't counted as a charge state of its own. The carrier is taken as free, which leaves out any weaker binding.

##### Charge +1, another start

VASP printed this energy after each step of the relaxation, in eV, and then these last iterations.

```
   1 F= -.12361602E+04 E0= -.12361601E+04  d E =-.235318E-03
   1 F= -.12362707E+04 E0= -.12362707E+04  d E =-.123627E+04
   2 F= -.12363934E+04 E0= -.12363934E+04  d E =-.123639E+04
   3 F= -.12364035E+04 E0= -.12364035E+04  d E =-.123640E+04
   4 F= -.12364103E+04 E0= -.12364102E+04  d E =-.123641E+04
   5 F= -.12364127E+04 E0= -.12364127E+04  d E =-.123641E+04
   1 F= -.12364154E+04 E0= -.12364154E+04  d E =-.150008E-04
   1 F= -.12363346E+04 E0= -.12363346E+04  d E =-.144945E-04
   1 F= -.12364165E+04 E0= -.12364165E+04  d E =-.139036E-04

       N       E                     dE             d eps       ncg     rms          rms(c)
...
DAV:  10    -0.123645449085E+04    0.11457E+00   -0.25236E-01   760   0.102E+00    0.205E+00
DAV:  11    -0.123641897340E+04    0.35517E-01   -0.19414E-01   752   0.865E-01    0.782E-01
DAV:  12    -0.123641743655E+04    0.15368E-02   -0.42391E-02   768   0.474E-01    0.357E-01
DAV:  13    -0.123641711812E+04    0.31843E-03   -0.66908E-03   744   0.211E-01    0.233E-01
DAV:  14    -0.123641648522E+04    0.63291E-03   -0.34744E-03   592   0.157E-01    0.990E-02
DAV:  15    -0.123641646615E+04    0.19069E-04   -0.14720E-03   488   0.132E-01
   1 F= -.12364165E+04 E0= -.12364165E+04  d E =-.139036E-04

  free  energy   TOTEN  =     -1236.41646615 eV
  energy  without entropy=    -1236.41645224  energy(sigma->0) =    -1236.41645920
```

It started from the neutral state's atoms. In 9 steps F fell by 0.26 eV, E0 ended at −1236.4165 eV, and the largest force ended at 0.051 eV/Å. Its electrons are even in number, and this run had no unpaired spins. The relaxation and the second sampling of k took 17 min of wall time on 16 CPU cores.

Its atoms are N 1 to 12, F 13 to 60, Al 61 to 68, Cd 69 and Dy 70 to 88. These are the relaxed atoms nearest to the defect, and any others that moved far.

| Atom | From the defect (Å) | Offset x, y, z (Å) | Moved (Å) |
|---|---|---|---|
| Cd69 (the defect's) | 0.00 | 0.00 0.00 0.00 | 0.07 |
| F17 | 2.19 | −1.60 1.24 −0.83 | 0.11 |
| N7 | 2.23 | 1.34 0.63 1.67 | 0.08 |
| F20 | 2.32 | 0.52 −1.51 −1.68 | 0.12 |
| F32 | 2.32 | −1.67 −1.62 0.08 | 0.11 |
| F42 | 2.46 | 2.01 0.73 −1.20 | 0.33 |
| F35 | 2.49 | −1.61 0.90 1.67 | 0.15 |
| F45 | 2.55 | 1.58 −1.89 0.63 | 0.23 |
| Al67 | 2.96 | 1.60 −1.08 2.24 | 0.10 |
| F19 | 3.36 | −0.34 1.30 −3.08 | 0.09 |
| F29 | 3.42 | −2.12 −0.87 −2.54 | 0.15 |
| Dy85 | 3.49 | 2.68 2.20 0.44 | 0.10 |
| N4 | 3.56 | 0.08 −1.75 3.10 | 0.04 |
| Al61 | 3.79 | 1.29 1.82 3.06 | 0.05 |

VASP's levels round the last filled one were these, in eV.

```
 k-point     1 :       0.2300   -0.2720    0.2500
  band No.  band energies     occupation
    296       1.4332      2.00000
    297       1.4729      2.00000
    298       1.6131      2.00000
    299       1.6383      2.00000
    300       1.8114      2.00000
    301       1.8317      1.99988
    302       1.9404      0.00012
    303       6.1352      0.00000
    304       6.9389      0.00000
    305       7.0189      0.00000
    306       7.0550      0.00000
    307       7.1006      0.00000
```

The mean potential at the atoms differs from the perfect cell's so that +0.108 eV is added to each, and the perfect cell's highest filled level, 2.259 eV, is taken away. The shares are from VASP's projections on the atoms.

| Band | Level (eV) | Filling | Atoms spanned | Largest shares |
|---|---|---|---|---|
| 301 | −0.32 | 1.00 | 18.9 | N4 8%, N3 8%, N9 8% |
| 302 | −0.21 | 0.00 | 17.7 | N7 11%, N8 9%, N1 9% |
| 303 | 3.98 | 0.00 | 4.7 | Cd69 44%, N7 10%, F17 5% |

The orbital that holds the hole, or part of it, spans 17.7 atoms and lies near the valence band's edge, so the hole has gone to the band. From this start the defect doesn't localise that carrier, so this isn't counted as a charge state of its own. The carrier is taken as free, which leaves out any weaker binding.

##### Charge 0

VASP printed this energy after each step of the relaxation, in eV, and then these last iterations.

```
   1 F= -.12339228E+04 E0= -.12339228E+04  d E =-.582440E-14  mag=     1.0000
   1 F= -.12343625E+04 E0= -.12343625E+04  d E =-.123436E+04  mag=     1.0000
   2 F= -.12345028E+04 E0= -.12345028E+04  d E =-.123450E+04  mag=     1.0000
   3 F= -.12345219E+04 E0= -.12345219E+04  d E =-.123452E+04  mag=     1.0000
   4 F= -.12345301E+04 E0= -.12345301E+04  d E =-.123453E+04  mag=     1.0000
   5 F= -.12345356E+04 E0= -.12345356E+04  d E =-.123454E+04  mag=     1.0000
   6 F= -.12342764E+04 E0= -.12342764E+04  d E =-.123428E+04  mag=     1.0000
   7 F= -.12345371E+04 E0= -.12345371E+04  d E =-.123454E+04  mag=     1.0000
   8 F= -.12345337E+04 E0= -.12345337E+04  d E =-.123453E+04  mag=     1.0000
   9 F= -.12345410E+04 E0= -.12345410E+04  d E =-.123454E+04  mag=     1.0000
  10 F= -.12343490E+04 E0= -.12343490E+04  d E =-.123435E+04  mag=     1.0000
  11 F= -.12345401E+04 E0= -.12345401E+04  d E =-.123454E+04  mag=     1.0000
  12 F= -.12345375E+04 E0= -.12345375E+04  d E =-.123454E+04  mag=     1.0000
   1 F= -.12345380E+04 E0= -.12345380E+04  d E =-.645947E-18  mag=     1.0000

       N       E                     dE             d eps       ncg     rms          rms(c)
DAV:   1    -0.123453801325E+04   -0.12345E+04   -0.80670E-06   656   0.662E-03    0.675E-03
DAV:   2    -0.123453801331E+04   -0.66924E-07   -0.16442E-06   656   0.385E-03    0.382E-03
DAV:   3    -0.123453801334E+04   -0.28434E-07   -0.63216E-07   656   0.174E-03
   1 F= -.12345380E+04 E0= -.12345380E+04  d E =-.645947E-18  mag=     1.0000

  free  energy   TOTEN  =     -1234.53801334 eV
  energy  without entropy=    -1234.53801334  energy(sigma->0) =    -1234.53801334
```

It has 1 hole more than the nominal charges would give. It started from PET-OMat's structure, with the bonds round one or two ions bent to hold the extra charge, slightly shaken. In 14 steps F fell by 0.62 eV, E0 ended at −1234.5380 eV, and the largest force ended at 0.073 eV/Å. The cell's moment is 1.00 μB. The relaxation and the second sampling of k took 25 min of wall time on 16 CPU cores.

Its atoms are N 1 to 12, F 13 to 60, Al 61 to 68, Cd 69 and Dy 70 to 88. These are the relaxed atoms nearest to the defect, and any others that moved far or hold much spin, with the moments that VASP found in their spheres.

| Atom | From the defect (Å) | Offset x, y, z (Å) | Moved (Å) | Moment (μB) |
|---|---|---|---|---|
| Cd69 (the defect's) | 0.00 | 0.00 0.00 0.00 | 0.06 | 0.01 |
| F17 | 2.19 | −1.62 1.23 −0.82 | 0.11 | 0.00 |
| N7 | 2.26 | 1.33 0.64 1.71 | 0.10 | 0.36 |
| F32 | 2.30 | −1.66 −1.60 0.09 | 0.09 | 0.00 |
| F20 | 2.31 | 0.54 −1.49 −1.68 | 0.09 | 0.00 |
| F42 | 2.43 | 1.97 0.81 −1.17 | 0.24 | 0.00 |
| F35 | 2.48 | −1.55 0.93 1.70 | 0.11 | 0.01 |
| F45 | 2.51 | 1.61 −1.82 0.62 | 0.17 | 0.00 |
| Al67 | 3.01 | 1.65 −1.09 2.27 | 0.10 | −0.01 |
| F19 | 3.35 | −0.36 1.29 −3.07 | 0.05 | 0.00 |
| F29 | 3.41 | −2.13 −0.85 −2.53 | 0.11 | 0.00 |
| N4 | 3.54 | 0.10 −1.73 3.09 | 0.03 | 0.13 |
| Dy85 | 3.55 | 2.71 2.25 0.46 | 0.07 | 0.03 |
| F34 | 3.80 | 1.09 3.62 0.40 | 0.07 | 0.00 |

VASP's levels round the last filled one were these, in eV.

```
 spin component 1
 k-point     1 :       0.2300   -0.2720    0.2500
  band No.  band energies     occupation
    297       1.5547      1.00000
    298       1.6117      1.00000
    299       1.7459      1.00000
    300       1.8379      1.00000
    301       1.9599      1.00000
    302       2.0581      1.00000
    303       5.9735      0.00000
    304       6.9024      0.00000
    305       7.0585      0.00000
    306       7.0691      0.00000
    307       7.1311      0.00000
    308       7.1985      0.00000
 spin component 2
 k-point     1 :       0.2300   -0.2720    0.2500
  band No.  band energies     occupation
    296       1.6029      1.00000
    297       1.6423      1.00000
    298       1.7955      1.00000
    299       1.8452      1.00000
    300       2.0055      1.00000
    301       2.0781      1.00000
    302       2.4129      0.00000
    303       6.0691      0.00000
    304       6.9113      0.00000
    305       7.0620      0.00000
    306       7.0715      0.00000
    307       7.1330      0.00000
```

The mean potential at the atoms differs from the perfect cell's so that +0.075 eV is added to each, and the perfect cell's highest filled level, 2.259 eV, is taken away. The shares are from VASP's projections on the atoms.

| Spin | Band | Level (eV) | Filling | Atoms spanned | Largest shares |
|---|---|---|---|---|---|
| up | 302 | −0.13 | 1.00 | 14.4 | N8 13%, N1 12%, N2 10% |
| up | 303 | 3.79 | 0.00 | 4.2 | Cd69 47%, N7 9%, F17 5% |
| down | 301 | −0.11 | 1.00 | 15.4 | N8 13%, N1 12%, N2 9% |
| down | 302 | 0.23 | 0.00 | 5.7 | N7 37%, N4 14%, Dy85 8% |
| down | 303 | 3.89 | 0.00 | 4.6 | Cd69 45%, N7 10%, F17 5% |

E_defect − E_perfect = −1234.5380 − (−1253.6769) = 19.139 eV.

With the second sampling of k the same atoms gave this.

```
   1 F= -.12344716E+04 E0= -.12344716E+04  d E =-.596236E-16  mag=     1.0000
```

There the difference is −1234.4716 − (−1253.6186) = 19.147 eV. The error bar is √(0.008² + 0.009²), which is rounded to 0.01 eV.

Against the pure elements, with E_F = 0, E_f = 19.139 + (−31.730) − (−19.718) = 7.13 ± 0.01 eV. It becomes 7.13 + (−4.03) − (0.00) = 3.09 eV when F-rich and 7.13 + (−0.94) − (0.00) = 6.19 eV when F-poor.

##### Charge −1

VASP printed this energy after each step of the relaxation, in eV, and then these last iterations.

```
   1 F= -.12315756E+04 E0= -.12315756E+04  d E =-.412285E-36
   1 F= -.12320549E+04 E0= -.12320549E+04  d E =-.123205E+04
   2 F= -.12322349E+04 E0= -.12322349E+04  d E =-.123223E+04
   3 F= -.12322658E+04 E0= -.12322658E+04  d E =-.123227E+04
   4 F= -.12322855E+04 E0= -.12322855E+04  d E =-.123229E+04
   5 F= -.12322955E+04 E0= -.12322955E+04  d E =-.123230E+04
   6 F= -.12323018E+04 E0= -.12323018E+04  d E =-.123230E+04
   7 F= -.12323070E+04 E0= -.12323070E+04  d E =-.123231E+04
   8 F= -.12323127E+04 E0= -.12323127E+04  d E =-.123231E+04
   9 F= -.12323156E+04 E0= -.12323156E+04  d E =-.123232E+04
  10 F= -.12323175E+04 E0= -.12323175E+04  d E =-.123232E+04
  11 F= -.12323177E+04 E0= -.12323177E+04  d E =-.123232E+04
   1 F= -.12323182E+04 E0= -.12323182E+04  d E =-.174551E-18
   1 F= -.12322584E+04 E0= -.12322584E+04  d E =-.618513E-18
   1 F= -.12323187E+04 E0= -.12323187E+04  d E =-.250834E-18

       N       E                     dE             d eps       ncg     rms          rms(c)
...
DAV:   7    -0.123232945705E+04    0.90579E-02   -0.68878E-02   720   0.895E-01    0.927E-01
DAV:   8    -0.123231881039E+04    0.10647E-01   -0.49071E-02   864   0.114E+00    0.278E-01
DAV:   9    -0.123231963774E+04   -0.82735E-03   -0.30047E-02   760   0.462E-01    0.309E-01
DAV:  10    -0.123231927491E+04    0.36283E-03   -0.33874E-03   688   0.152E-01    0.242E-01
DAV:  11    -0.123231879418E+04    0.48074E-03   -0.24981E-03   608   0.148E-01    0.120E-01
DAV:  12    -0.123231870284E+04    0.91340E-04   -0.17312E-03   624   0.129E-01
   1 F= -.12323187E+04 E0= -.12323187E+04  d E =-.250834E-18

  free  energy   TOTEN  =     -1232.31870284 eV
  energy  without entropy=    -1232.31870284  energy(sigma->0) =    -1232.31870284
```

At this charge every ion could keep its nominal one. It started from the perfect crystal's positions, slightly shaken. In 15 steps F fell by 0.74 eV, E0 ended at −1232.3187 eV, and the largest force ended at 0.020 eV/Å. Its electrons are even in number, and this run had no unpaired spins. The relaxation and the second sampling of k took 19 min of wall time on 16 CPU cores.

Its atoms are N 1 to 12, F 13 to 60, Al 61 to 68, Cd 69 and Dy 70 to 88. These are the relaxed atoms nearest to the defect, and any others that moved far.

| Atom | From the defect (Å) | Offset x, y, z (Å) | Moved (Å) |
|---|---|---|---|
| Cd69 (the defect's) | 0.00 | 0.00 0.00 0.00 | 0.14 |
| N7 | 2.18 | 1.40 0.65 1.54 | 0.06 |
| F17 | 2.21 | −1.61 1.22 −0.89 | 0.14 |
| F32 | 2.32 | −1.68 −1.61 0.01 | 0.12 |
| F20 | 2.35 | 0.50 −1.51 −1.73 | 0.14 |
| F35 | 2.45 | −1.59 0.91 1.63 | 0.16 |
| F42 | 2.54 | 2.07 0.69 −1.31 | 0.39 |
| F45 | 2.55 | 1.60 −1.90 0.57 | 0.25 |
| Al67 | 2.92 | 1.62 −1.05 2.19 | 0.07 |
| F19 | 3.42 | −0.34 1.30 −3.15 | 0.07 |
| Dy85 | 3.48 | 2.70 2.17 0.40 | 0.11 |
| F29 | 3.48 | −2.13 −0.87 −2.62 | 0.14 |
| N4 | 3.51 | 0.11 −1.77 3.03 | 0.04 |
| Al61 | 3.70 | 1.30 1.82 2.95 | 0.05 |

VASP's levels round the last filled one were these, in eV.

```
 k-point     1 :       0.2300   -0.2720    0.2500
  band No.  band energies     occupation
    297       1.7085      2.00000
    298       1.8305      2.00000
    299       1.8586      2.00000
    300       2.0227      2.00000
    301       2.0673      2.00000
    302       2.1748      2.00000
    303       6.1614      0.00000
    304       6.9015      0.00000
    305       7.0172      0.00000
    306       7.0418      0.00000
    307       7.0944      0.00000
    308       7.1475      0.00000
```

The mean potential at the atoms differs from the perfect cell's so that +0.054 eV is added to each, and the perfect cell's highest filled level, 2.259 eV, is taken away. The shares are from VASP's projections on the atoms.

| Band | Level (eV) | Filling | Atoms spanned | Largest shares |
|---|---|---|---|---|
| 302 | −0.03 | 1.00 | 15.9 | N7 16%, N4 9%, N1 8% |
| 303 | 3.96 | 0.00 | 5 | Cd69 43%, N7 10%, F17 5% |

VASP's potentials at the atoms were these, in eV.

```
       1 -66.2176       2 -66.2886       3 -66.2097       4 -66.1516       5 -66.1344
       6 -66.1975       7 -66.4603       8 -66.2849       9 -66.1719      10 -66.2546
      11 -66.0903      12 -66.1619      13 -82.0879      14 -81.5227      15 -81.4016
      16 -80.9719      17 -81.8086      18 -81.8274      19 -81.1089      20 -81.5735
      21 -82.2495      22 -82.3164      23 -81.4073      24 -81.9313      25 -81.8398
      26 -81.6074      27 -81.7439      28 -82.1673      29 -81.6179      30 -81.8079
      31 -81.7244      32 -81.1720      33 -81.0884      34 -80.9441      35 -81.8822
      36 -82.2268      37 -82.0059      38 -81.5619      39 -81.2972      40 -80.9962
      41 -82.1373      42 -81.3573      43 -81.1905      44 -82.0367      45 -81.8687
      46 -82.3800      47 -81.4529      48 -81.9932      49 -81.8562      50 -81.6249
      51 -81.6817      52 -82.1533      53 -81.7852      54 -81.7742      55 -81.8270
      56 -81.6441      57 -81.1115      58 -80.9304      59 -82.2891      60 -82.2784
      61 -78.3760      62 -78.2863      63 -78.5975      64 -78.6478      65 -78.3546
      66 -78.3576      67 -78.4768      68 -78.6367      69 -43.5779      70 -38.0217
      71 -38.1777      72 -39.6228      73 -39.7357      74 -39.6650      75 -39.6457
      76 -38.6895      77 -38.7500      78 -39.5915      79 -38.1036      80 -38.1989
      81 -39.6356      82 -39.6697      83 -39.6881      84 -39.6803      85 -38.6584
      86 -38.7347      87 -39.4099      88 -39.6066
```

The point-charge model gives +0.186 eV for the images. Beyond 4.52 Å the 60 far atoms' potentials differ from the model's by +0.031 V, with a scatter of 0.058 V. So E_corr = 0.186 − (−1)(0.031) = +0.217 eV.

E_defect − E_perfect = −1232.3187 − (−1253.6769) = 21.358 eV.

With the second sampling of k the same atoms gave this.

```
   1 F= -.12322663E+04 E0= -.12322663E+04  d E =-.716713E-14
```

There the difference is −1232.2663 − (−1253.6186) = 21.352 eV. The error bar is √(0.006² + 0.058² + 0.001²), which is rounded to 0.06 eV.

Against the pure elements, with E_F = 0, E_f = 21.358 + (0.217) + (−31.730) − (−19.718) + (−1)(1.661) = 7.90 ± 0.06 eV. It becomes 7.90 + (−4.03) − (0.00) = 3.87 eV when F-rich and 7.90 + (−0.94) − (0.00) = 6.97 eV when F-poor.

##### Its transition levels

Its lowest states cross where E_F = (7.90 − (7.13))/1 = 0.78 eV, from 0 to −1.

#### The O-on-N substitute, on site N5

##### Charge +1

VASP printed this energy after each step of the relaxation, in eV, and then these last iterations.

```
   1 F= -.12574093E+04 E0= -.12574093E+04  d E =-.380346E-11
   1 F= -.12577785E+04 E0= -.12577785E+04  d E =-.125778E+04
   2 F= -.12579695E+04 E0= -.12579695E+04  d E =-.125797E+04
   3 F= -.12579841E+04 E0= -.12579841E+04  d E =-.125798E+04
   4 F= -.12579923E+04 E0= -.12579923E+04  d E =-.125799E+04
   5 F= -.12579943E+04 E0= -.12579943E+04  d E =-.125799E+04
   6 F= -.12579956E+04 E0= -.12579956E+04  d E =-.125800E+04
   7 F= -.12579956E+04 E0= -.12579956E+04  d E =-.125800E+04
   1 F= -.12579961E+04 E0= -.12579961E+04  d E =-.179411E-28

       N       E                     dE             d eps       ncg     rms          rms(c)
...
DAV:   2    -0.125801539188E+04    0.18631E-01   -0.16588E-01   656   0.100E+00    0.679E-01
DAV:   3    -0.125800039249E+04    0.14999E-01   -0.14499E-02   656   0.597E-01    0.346E-01
DAV:   4    -0.125799571354E+04    0.46790E-02   -0.30786E-02   680   0.720E-01    0.134E-01
DAV:   5    -0.125799654030E+04   -0.82677E-03   -0.11073E-02   656   0.249E-01    0.167E-01
DAV:   6    -0.125799619206E+04    0.34824E-03   -0.10939E-03   544   0.947E-02    0.104E-01
DAV:   7    -0.125799605727E+04    0.13479E-03   -0.10072E-03   568   0.942E-02
   1 F= -.12579961E+04 E0= -.12579961E+04  d E =-.179411E-28

  free  energy   TOTEN  =     -1257.99605727 eV
  energy  without entropy=    -1257.99605727  energy(sigma->0) =    -1257.99605727
```

At this charge every ion could keep its nominal one. It started from the perfect crystal's positions, slightly shaken. In 9 steps F fell by 0.59 eV, E0 ended at −1257.9961 eV, and the largest force ended at 0.016 eV/Å. Its electrons are even in number, and this run had no unpaired spins. The relaxation and the second sampling of k took 8 min of wall time on 16 CPU cores.

Its atoms are N 1 to 11, O 12, F 13 to 60, Al 61 to 68 and Dy 69 to 88. These are the relaxed atoms nearest to the defect, and any others that moved far.

| Atom | From the defect (Å) | Offset x, y, z (Å) | Moved (Å) |
|---|---|---|---|
| O12 (the defect's) | 0.00 | 0.00 0.00 0.00 | 0.15 |
| Al62 | 1.80 | 1.50 −0.94 0.31 | 0.05 |
| Al65 | 1.81 | −1.54 −0.94 0.15 | 0.06 |
| Dy69 | 2.35 | −0.01 1.89 1.38 | 0.07 |
| Dy75 | 2.51 | −0.10 −0.56 −2.44 | 0.09 |
| F35 | 2.67 | 1.57 −1.73 −1.29 | 0.09 |
| F36 | 2.80 | −1.31 −1.77 1.72 | 0.04 |
| N1 | 2.80 | −1.42 −2.05 −1.28 | 0.04 |
| N5 | 2.98 | 2.93 0.14 0.52 | 0.05 |
| N11 | 2.99 | −2.94 0.12 0.52 | 0.03 |
| F50 | 3.00 | 1.37 1.15 −2.41 | 0.13 |
| F58 | 3.03 | −1.66 0.89 −2.37 | 0.19 |
| N2 | 3.08 | 1.50 −2.07 1.73 | 0.01 |
| F33 | 3.23 | 1.15 0.77 2.92 | 0.06 |

VASP's levels round the last filled one were these, in eV.

```
 k-point     1 :       0.2300   -0.2720    0.2500
  band No.  band energies     occupation
    295       1.7032      2.00000
    296       1.7802      2.00000
    297       1.8751      2.00000
    298       1.9898      2.00000
    299       2.0689      2.00000
    300       2.1982      2.00000
    301       6.7509      0.00000
    302       7.0349      0.00000
    303       7.0689      0.00000
    304       7.1341      0.00000
    305       7.1769      0.00000
    306       7.1929      0.00000
```

The mean potential at the atoms differs from the perfect cell's so that +0.013 eV is added to each, and the perfect cell's highest filled level, 2.259 eV, is taken away. The shares are from VASP's projections on the atoms.

| Band | Level (eV) | Filling | Atoms spanned | Largest shares |
|---|---|---|---|---|
| 300 | −0.05 | 1.00 | 14.5 | N7 14%, N6 14%, N8 7% |
| 301 | 4.50 | 0.00 | 21.7 | Dy87 14%, Dy77 7%, Dy69 6% |

VASP's potentials at the atoms were these, in eV.

```
       1 -66.3751       2 -66.2216       3 -66.1508       4 -66.2080       5 -66.2001
       6 -66.1524       7 -66.1413       8 -66.2018       9 -66.1652      10 -66.1071
      11 -66.1856      12 -76.2431      13 -81.8762      14 -81.3351      15 -81.2781
      16 -80.8570      17 -82.2423      18 -81.9494      19 -80.9199      20 -81.9386
      21 -82.2385      22 -82.2145      23 -81.2767      24 -81.7915      25 -81.6871
      26 -81.6759      27 -81.5664      28 -82.0248      29 -81.4418      30 -81.5676
      31 -81.5735      32 -81.5219      33 -81.0056      34 -80.9421      35 -82.5365
      36 -82.2782      37 -81.9189      38 -81.2840      39 -81.2717      40 -80.8675
      41 -82.1003      42 -81.8025      43 -80.8951      44 -81.9218      45 -82.2012
      46 -82.1380      47 -81.2537      48 -81.7722      49 -81.6674      50 -81.7659
      51 -81.7668      52 -82.0647      53 -81.4174      54 -81.5605      55 -81.7062
      56 -81.6744      57 -80.9042      58 -81.1288      59 -82.1719      60 -82.1291
      61 -78.2947      62 -78.7980      63 -78.5555      64 -78.5269      65 -78.8001
      66 -78.2996      67 -78.5154      68 -78.5033      69 -38.5041      70 -38.0040
      71 -39.4132      72 -39.6165      73 -39.5271      74 -39.5024      75 -38.9727
      76 -38.6085      77 -39.3870      78 -39.4229      79 -37.9979      80 -38.0367
      81 -39.4424      82 -39.5331      83 -39.5236      84 -39.5624      85 -38.5994
      86 -38.5753      87 -39.5338      88 -39.3832
```

The point-charge model gives +0.186 eV for the images. Beyond 4.52 Å the 59 far atoms' potentials differ from the model's by +0.021 V, with a scatter of 0.046 V. So E_corr = 0.186 − (+1)(0.021) = +0.165 eV.

E_defect − E_perfect = −1257.9961 − (−1253.6769) = −4.319 eV.

With the second sampling of k the same atoms gave this.

```
   1 F= -.12579431E+04 E0= -.12579431E+04  d E =-.790186E-19
```

There the difference is −1257.9431 − (−1253.6186) = −4.324 eV. The error bar is √(0.005² + 0.046² + 0.001²), which is rounded to 0.05 eV.

Against the pure elements, with E_F = 0, E_f = −4.319 + (0.165) + (−8.919) − (−5.676) + (+1)(1.661) = −5.74 ± 0.05 eV. It becomes −5.74 + (0.15) − (−3.97) = −1.61 eV when F-rich and −5.74 + (−2.94) − (−6.04) = −2.65 eV when F-poor.

##### Charge 0

VASP printed this energy after each step of the relaxation, in eV, and then these last iterations.

```
   1 F= -.12505459E+04 E0= -.12505459E+04  d E =-.510947E-07  mag=     1.0000
   1 F= -.12511356E+04 E0= -.12511356E+04  d E =-.125114E+04  mag=     0.9999
   2 F= -.12512655E+04 E0= -.12512655E+04  d E =-.125127E+04  mag=     1.0000
   3 F= -.12513176E+04 E0= -.12513176E+04  d E =-.125132E+04  mag=     1.0000
   4 F= -.12513839E+04 E0= -.12513839E+04  d E =-.125138E+04  mag=     1.0000
   5 F= -.12514453E+04 E0= -.12514453E+04  d E =-.125145E+04  mag=     1.0000
   6 F= -.12516041E+04 E0= -.12516041E+04  d E =-.125160E+04  mag=     1.0000
   7 F= -.12517729E+04 E0= -.12517729E+04  d E =-.125177E+04  mag=     1.0000
   8 F= -.12518567E+04 E0= -.12518567E+04  d E =-.125186E+04  mag=     1.0000
   9 F= -.12519061E+04 E0= -.12519061E+04  d E =-.125191E+04  mag=     1.0000
  10 F= -.12519428E+04 E0= -.12519428E+04  d E =-.125194E+04  mag=     1.0000
  11 F= -.12519535E+04 E0= -.12519535E+04  d E =-.125195E+04  mag=     1.0000
  12 F= -.12519670E+04 E0= -.12519670E+04  d E =-.125197E+04  mag=     1.0000
  13 F= -.12519719E+04 E0= -.12519719E+04  d E =-.125197E+04  mag=     1.0000
  14 F= -.12519839E+04 E0= -.12519839E+04  d E =-.125198E+04  mag=     1.0000
  15 F= -.12519899E+04 E0= -.12519899E+04  d E =-.125199E+04  mag=     1.0000
  16 F= -.12519932E+04 E0= -.12519932E+04  d E =-.125199E+04  mag=     1.0000
  17 F= -.12519945E+04 E0= -.12519945E+04  d E =-.125199E+04  mag=     1.0000
   1 F= -.12519957E+04 E0= -.12519957E+04  d E =-.570333E-13  mag=     1.0000

       N       E                     dE             d eps       ncg     rms          rms(c)
DAV:   1    -0.125199573883E+04   -0.12520E+04   -0.87093E-05   752   0.246E-02    0.164E-02
DAV:   2    -0.125199573935E+04   -0.51883E-06   -0.13288E-05   672   0.129E-02    0.955E-03
DAV:   3    -0.125199573997E+04   -0.62168E-06   -0.45298E-06   656   0.610E-03
   1 F= -.12519957E+04 E0= -.12519957E+04  d E =-.570333E-13  mag=     1.0000

  free  energy   TOTEN  =     -1251.99573997 eV
  energy  without entropy=    -1251.99573997  energy(sigma->0) =    -1251.99573997
```

It has 1 electron more than the nominal charges would give. It started from PET-OMat's structure, with the bonds round one or two ions bent to hold the extra charge, slightly shaken. In 19 steps F fell by 1.45 eV, E0 ended at −1251.9957 eV, and the largest force ended at 0.033 eV/Å. The cell's moment is 1.00 μB. The relaxation and the second sampling of k took 36 min of wall time on 16 CPU cores.

Its atoms are N 1 to 11, O 12, F 13 to 60, Al 61 to 68 and Dy 69 to 88. These are the relaxed atoms nearest to the defect, and any others that moved far or hold much spin, with the moments that VASP found in their spheres.

| Atom | From the defect (Å) | Offset x, y, z (Å) | Moved (Å) | Moment (μB) |
|---|---|---|---|---|
| O12 (the defect's) | 0.00 | 0.00 0.00 0.00 | 0.17 | 0.00 |
| Al62 | 1.79 | 1.50 −0.95 0.24 | 0.04 | 0.00 |
| Al65 | 1.80 | −1.52 −0.95 0.14 | 0.05 | 0.00 |
| Dy69 | 2.31 | −0.04 1.89 1.33 | 0.07 | 0.00 |
| Dy75 | 2.63 | −0.22 −0.62 −2.55 | 0.22 | 0.25 |
| F35 | 2.71 | 1.54 −1.79 −1.33 | 0.09 | 0.00 |
| F36 | 2.80 | −1.31 −1.76 1.74 | 0.07 | 0.00 |
| N1 | 2.80 | −1.40 −2.08 −1.24 | 0.08 | 0.00 |
| F58 | 2.91 | −1.42 1.14 −2.27 | 0.55 | 0.01 |
| N5 | 2.96 | 2.92 0.15 0.45 | 0.08 | 0.00 |
| N11 | 2.97 | −2.92 0.11 0.51 | 0.04 | 0.00 |
| F50 | 3.04 | 1.34 1.10 −2.50 | 0.13 | 0.00 |
| N2 | 3.05 | 1.50 −2.06 1.68 | 0.02 | 0.00 |
| F33 | 3.18 | 1.12 0.78 2.87 | 0.08 | 0.00 |
| F18 | 4.83 | −0.61 −2.49 −4.09 | 0.79 | 0.01 |
| Dy87 | 4.87 | −2.77 −2.68 −2.97 | 0.07 | 0.33 |

VASP's levels round the last filled one were these, in eV.

```
 spin component 1
 k-point     1 :       0.2300   -0.2720    0.2500
  band No.  band energies     occupation
    296       1.7848      1.00000
    297       1.8262      1.00000
    298       1.9830      1.00000
    299       2.0135      1.00000
    300       2.1556      1.00000
    301       5.3220      1.00000
    302       6.8573      0.00000
    303       7.0286      0.00000
    304       7.0593      0.00000
    305       7.1144      0.00000
    306       7.1917      0.00000
    307       7.2248      0.00000
 spin component 2
 k-point     1 :       0.2300   -0.2720    0.2500
  band No.  band energies     occupation
    295       1.6648      1.00000
    296       1.7897      1.00000
    297       1.8295      1.00000
    298       1.9904      1.00000
    299       2.0148      1.00000
    300       2.1590      1.00000
    301       6.7019      0.00000
    302       7.0007      0.00000
    303       7.0613      0.00000
    304       7.1020      0.00000
    305       7.1892      0.00000
    306       7.2201      0.00000
```

The mean potential at the atoms differs from the perfect cell's so that +0.016 eV is added to each, and the perfect cell's highest filled level, 2.259 eV, is taken away. The shares are from VASP's projections on the atoms.

| Spin | Band | Level (eV) | Filling | Atoms spanned | Largest shares |
|---|---|---|---|---|---|
| up | 301 | 3.08 | 1.00 | 2.8 | Dy87 47%, Dy75 36% |
| up | 302 | 4.61 | 0.00 | 21.4 | Dy88 10%, Dy78 9%, Dy69 8% |
| down | 300 | −0.08 | 1.00 | 15.9 | N6 16%, N7 8%, N4 7% |
| down | 301 | 4.46 | 0.00 | 12.8 | Dy87 21%, Dy75 14%, Dy80 5% |

The extra carrier sits on Dy87, 4.9 Å away, so this state is a polaron at a distance from the defect, and a nearer ion might bind it more strongly.

E_defect − E_perfect = −1251.9957 − (−1253.6769) = 1.681 eV.

With the second sampling of k the same atoms gave this.

```
   1 F= -.12519370E+04 E0= -.12519370E+04  d E =-.314371E-11  mag=     1.0000
```

There the difference is −1251.9370 − (−1253.6186) = 1.682 eV. The error bar is √(0.000² + 0.001²), which is rounded to 0.01 eV.

Against the pure elements, with E_F = 0, E_f = 1.681 + (−8.919) − (−5.676) = −1.56 ± 0.01 eV. It becomes −1.56 + (0.15) − (−3.97) = 2.56 eV when F-rich and −1.56 + (−2.94) − (−6.04) = 1.53 eV when F-poor.

##### Charge −1, with two parallel spins

VASP printed this energy after each step of the relaxation, in eV, and then these last iterations.

```
   1 F= -.12451310E+04 E0= -.12451310E+04  d E =-.801181E-05  mag=     2.0000
   1 F= -.12451814E+04 E0= -.12451814E+04  d E =-.124518E+04  mag=     2.0000
   2 F= -.12452011E+04 E0= -.12452011E+04  d E =-.124520E+04  mag=     2.0000
   3 F= -.12452287E+04 E0= -.12452287E+04  d E =-.124523E+04  mag=     2.0000
   4 F= -.12452904E+04 E0= -.12452904E+04  d E =-.124529E+04  mag=     2.0000
   5 F= -.12454762E+04 E0= -.12454762E+04  d E =-.124548E+04  mag=     2.0000
   6 F= -.12456325E+04 E0= -.12456325E+04  d E =-.124563E+04  mag=     2.0000
   7 F= -.12456624E+04 E0= -.12456624E+04  d E =-.124566E+04  mag=     2.0000
   8 F= -.12457724E+04 E0= -.12457724E+04  d E =-.124577E+04  mag=     2.0000
   9 F= -.12458236E+04 E0= -.12458236E+04  d E =-.124582E+04  mag=     2.0000
  10 F= -.12458533E+04 E0= -.12458533E+04  d E =-.124585E+04  mag=     2.0000
  11 F= -.12458871E+04 E0= -.12458871E+04  d E =-.124589E+04  mag=     2.0000
  12 F= -.12458936E+04 E0= -.12458936E+04  d E =-.124589E+04  mag=     2.0000
  13 F= -.12459090E+04 E0= -.12459090E+04  d E =-.124591E+04  mag=     2.0000
  14 F= -.12459325E+04 E0= -.12459325E+04  d E =-.124593E+04  mag=     2.0000
  15 F= -.12459384E+04 E0= -.12459384E+04  d E =-.124594E+04  mag=     2.0000
  16 F= -.12456572E+04 E0= -.12456572E+04  d E =-.124566E+04  mag=     2.0000
  17 F= -.12459441E+04 E0= -.12459441E+04  d E =-.124594E+04  mag=     2.0000
  18 F= -.12459360E+04 E0= -.12459360E+04  d E =-.124594E+04  mag=     2.0000
  19 F= -.12459482E+04 E0= -.12459482E+04  d E =-.124595E+04  mag=     2.0000
  20 F= -.12459504E+04 E0= -.12459504E+04  d E =-.124595E+04  mag=     2.0000
  21 F= -.12459524E+04 E0= -.12459524E+04  d E =-.124595E+04  mag=     2.0000
  22 F= -.12457446E+04 E0= -.12457446E+04  d E =-.124574E+04  mag=     2.0000
  23 F= -.12459481E+04 E0= -.12459481E+04  d E =-.124595E+04  mag=     2.0000
  24 F= -.12459462E+04 E0= -.12459462E+04  d E =-.124595E+04  mag=     2.0000
  25 F= -.12459505E+04 E0= -.12459505E+04  d E =-.124595E+04  mag=     2.0000
  26 F= -.12457861E+04 E0= -.12457861E+04  d E =-.124579E+04  mag=     2.0000
   1 F= -.12459507E+04 E0= -.12459507E+04  d E =-.338240E-11  mag=     2.0000

       N       E                     dE             d eps       ncg     rms          rms(c)
DAV:   1    -0.124595067533E+04   -0.12460E+04   -0.42893E-04   744   0.426E-02    0.301E-02
DAV:   2    -0.124595068107E+04   -0.57318E-05   -0.37672E-05   752   0.203E-02    0.221E-02
DAV:   3    -0.124595068208E+04   -0.10108E-05   -0.10241E-05   752   0.982E-03
   1 F= -.12459507E+04 E0= -.12459507E+04  d E =-.338240E-11  mag=     2.0000

  free  energy   TOTEN  =     -1245.95068208 eV
  energy  without entropy=    -1245.95068208  energy(sigma->0) =    -1245.95068208
```

It has 2 electrons more than the nominal charges would give. It started from the neutral state's atoms. In 28 steps F fell by 0.82 eV, E0 ended at −1245.9507 eV, and the largest force ended at 0.053 eV/Å. The cell's moment was held at 2.00 μB. The relaxation and the second sampling of k took 56 min of wall time on 16 CPU cores.

Its atoms are N 1 to 11, O 12, F 13 to 60, Al 61 to 68 and Dy 69 to 88. These are the relaxed atoms nearest to the defect, and any others that moved far or hold much spin, with the moments that VASP found in their spheres.

| Atom | From the defect (Å) | Offset x, y, z (Å) | Moved (Å) | Moment (μB) |
|---|---|---|---|---|
| O12 (the defect's) | 0.00 | 0.00 0.00 0.00 | 0.16 | 0.00 |
| Al62 | 1.78 | 1.51 −0.91 0.22 | 0.05 | 0.00 |
| Al65 | 1.80 | −1.50 −0.98 0.15 | 0.06 | 0.00 |
| Dy69 | 2.36 | −0.06 1.91 1.38 | 0.14 | 0.00 |
| Dy75 | 2.64 | −0.22 −0.63 −2.55 | 0.22 | 0.26 |
| F35 | 2.71 | 1.56 −1.75 −1.35 | 0.12 | 0.00 |
| N1 | 2.82 | −1.41 −2.09 −1.27 | 0.06 | 0.00 |
| F36 | 2.83 | −1.31 −1.85 1.70 | 0.02 | 0.00 |
| F58 | 2.93 | −1.43 1.13 −2.30 | 0.55 | 0.01 |
| N11 | 2.96 | −2.91 0.08 0.50 | 0.03 | 0.00 |
| N5 | 3.00 | 2.96 0.15 0.44 | 0.10 | 0.00 |
| N2 | 3.03 | 1.54 −2.04 1.63 | 0.08 | 0.00 |
| F50 | 3.06 | 1.33 1.09 −2.52 | 0.13 | 0.00 |
| F33 | 3.16 | 1.13 0.76 2.85 | 0.09 | 0.00 |
| Dy86 | 4.28 | −3.14 −0.59 2.85 | 0.14 | 0.25 |
| F18 | 4.85 | −0.62 −2.54 −4.09 | 0.79 | 0.01 |
| Dy87 | 4.91 | −2.79 −2.68 −3.02 | 0.09 | 0.33 |
| F57 | 5.38 | −4.41 1.18 2.85 | 0.52 | 0.01 |
| F48 | 6.29 | −3.55 −2.63 4.48 | 0.89 | 0.01 |
| Dy88 | 6.30 | 1.42 5.08 3.44 | 0.14 | 0.33 |
| F53 | 7.03 | 1.78 4.24 −5.31 | 0.38 | 0.00 |
| F47 | 7.14 | −1.68 −3.68 5.88 | 0.42 | 0.00 |

VASP's levels round the last filled one were these, in eV.

```
 spin component 1
 k-point     1 :       0.2300   -0.2720    0.2500
  band No.  band energies     occupation
    297       1.8085      1.00000
    298       1.9533      1.00000
    299       1.9889      1.00000
    300       2.1600      1.00000
    301       5.1657      1.00000
    302       5.3252      1.00000
    303       6.8898      0.00000
    304       6.9673      0.00000
    305       7.0774      0.00000
    306       7.1695      0.00000
    307       7.1794      0.00000
    308       7.2613      0.00000
 spin component 2
 k-point     1 :       0.2300   -0.2720    0.2500
  band No.  band energies     occupation
    295       1.6153      1.00000
    296       1.7671      1.00000
    297       1.8189      1.00000
    298       1.9608      1.00000
    299       1.9958      1.00000
    300       2.1716      1.00000
    301       6.6125      0.00000
    302       6.8537      0.00000
    303       7.0733      0.00000
    304       7.1221      0.00000
    305       7.1766      0.00000
    306       7.2051      0.00000
```

The mean potential at the atoms differs from the perfect cell's so that +0.019 eV is added to each, and the perfect cell's highest filled level, 2.259 eV, is taken away. The shares are from VASP's projections on the atoms.

| Spin | Band | Level (eV) | Filling | Atoms spanned | Largest shares |
|---|---|---|---|---|---|
| up | 301 | 2.93 | 1.00 | 2.9 | Dy87 47%, Dy75 36% |
| up | 302 | 3.08 | 1.00 | 2.9 | Dy88 47%, Dy86 35% |
| up | 303 | 4.65 | 0.00 | 3.4 | Dy87 52%, Dy75 10%, Dy80 6% |
| down | 300 | −0.07 | 1.00 | 11.2 | N7 24%, N9 7%, N8 7% |
| down | 301 | 4.37 | 0.00 | 10.6 | Dy87 23%, Dy75 16%, Dy88 8% |

An extra carrier sits on Dy88, 6.3 Å away, so this state is a polaron at a distance from the defect, and a nearer ion might bind it more strongly.

VASP's potentials at the atoms were these, in eV.

```
       1 -66.2659       2 -66.2807       3 -66.2493       4 -66.3234       5 -66.2644
       6 -66.2604       7 -66.1249       8 -66.2777       9 -66.1742      10 -66.2210
      11 -66.2052      12 -76.1259      13 -81.8655      14 -81.5042      15 -81.1107
      16 -81.1566      17 -82.1199      18 -81.8845      19 -81.1843      20 -81.9028
      21 -82.2516      22 -82.2402      23 -81.1180      24 -81.8333      25 -81.7937
      26 -81.8070      27 -81.4606      28 -82.0528      29 -81.9068      30 -81.4733
      31 -81.7539      32 -81.7339      33 -81.1256      34 -81.0597      35 -82.4839
      36 -82.3113      37 -81.7809      38 -81.0664      39 -81.4965      40 -80.9630
      41 -81.8864      42 -81.8484      43 -80.9353      44 -81.8209      45 -82.2739
      46 -82.1668      47 -81.7740      48 -81.7712      49 -81.5912      50 -81.5320
      51 -81.8222      52 -81.9211      53 -81.1063      54 -81.6590      55 -81.2453
      56 -81.2143      57 -80.7439      58 -80.9972      59 -82.2146      60 -82.0975
      61 -78.3923      62 -78.8255      63 -78.5436      64 -78.6309      65 -78.7634
      66 -78.3698      67 -78.6441      68 -78.5017      69 -38.6361      70 -38.1120
      71 -39.5270      72 -39.6577      73 -39.5238      74 -39.6182      75 -38.6924
      76 -38.7261      77 -39.3975      78 -39.3965      79 -38.0775      80 -38.1373
      81 -39.4759      82 -39.4882      83 -39.6695      84 -39.5421      85 -38.7122
      86 -38.4023      87 -39.0718      88 -38.9434
```

The point-charge model gives +0.186 eV for the images. Beyond 4.52 Å the 60 far atoms' potentials differ from the model's by −0.098 V, with a scatter of 0.191 V. So E_corr = 0.186 − (−1)(−0.098) = +0.088 eV.

E_defect − E_perfect = −1245.9507 − (−1253.6769) = 7.726 eV.

With the second sampling of k the same atoms gave this.

```
   1 F= -.12458835E+04 E0= -.12458835E+04  d E =-.192219E-39  mag=     2.0000
```

There the difference is −1245.8835 − (−1253.6186) = 7.735 eV. The error bar is √(0.009² + 0.191² + 0.008²), which is rounded to 0.19 eV.

Against the pure elements, with E_F = 0, E_f = 7.726 + (0.088) + (−8.919) − (−5.676) + (−1)(1.661) = 2.91 ± 0.19 eV. It becomes 2.91 + (0.15) − (−3.97) = 7.03 eV when F-rich and 2.91 + (−2.94) − (−6.04) = 6.00 eV when F-poor.

##### Charge −1, another start

VASP printed this energy after each step of the relaxation, in eV, and then these last iterations.

```
   1 F= -.12452155E+04 E0= -.12452155E+04  d E =-.169633E-25
   1 F= -.12453982E+04 E0= -.12453982E+04  d E =-.124540E+04
   2 F= -.12454682E+04 E0= -.12454682E+04  d E =-.124547E+04
   3 F= -.12454912E+04 E0= -.12454912E+04  d E =-.124549E+04
   4 F= -.12455000E+04 E0= -.12455000E+04  d E =-.124550E+04
   5 F= -.12455037E+04 E0= -.12455037E+04  d E =-.124550E+04
   6 F= -.12455056E+04 E0= -.12455056E+04  d E =-.124551E+04
   7 F= -.12455062E+04 E0= -.12455062E+04  d E =-.124551E+04
   1 F= -.12455069E+04 E0= -.12455069E+04  d E =-.171588E-27

       N       E                     dE             d eps       ncg     rms          rms(c)
DAV:   1    -0.124554074068E+04   -0.12455E+04   -0.18933E+00   680   0.374E+00    0.987E-01
DAV:   2    -0.124552274775E+04    0.17993E-01   -0.15038E-01   672   0.981E-01    0.648E-01
DAV:   3    -0.124550896406E+04    0.13784E-01   -0.19177E-02   672   0.592E-01    0.312E-01
DAV:   4    -0.124550688196E+04    0.20821E-02   -0.21305E-02   696   0.493E-01    0.147E-01
DAV:   5    -0.124550705878E+04   -0.17682E-03   -0.48276E-03   712   0.178E-01    0.117E-01
DAV:   6    -0.124550688351E+04    0.17527E-03   -0.15485E-03   568   0.107E-01
   1 F= -.12455069E+04 E0= -.12455069E+04  d E =-.171588E-27

  free  energy   TOTEN  =     -1245.50688351 eV
  energy  without entropy=    -1245.50688351  energy(sigma->0) =    -1245.50688351
```

It has 2 electrons more than the nominal charges would give. It started from the neutral state's atoms. In 9 steps F fell by 0.29 eV, E0 ended at −1245.5069 eV, and the largest force ended at 0.020 eV/Å. Its electrons are even in number, and this run had no unpaired spins. The relaxation and the second sampling of k took 12 min of wall time on 16 CPU cores.

Its atoms are N 1 to 11, O 12, F 13 to 60, Al 61 to 68 and Dy 69 to 88. These are the relaxed atoms nearest to the defect, and any others that moved far.

| Atom | From the defect (Å) | Offset x, y, z (Å) | Moved (Å) |
|---|---|---|---|
| O12 (the defect's) | 0.00 | 0.00 0.00 0.00 | 0.20 |
| Al62 | 1.78 | 1.50 −0.95 0.17 | 0.07 |
| Al65 | 1.79 | −1.50 −0.96 0.12 | 0.06 |
| Dy69 | 2.29 | −0.04 1.90 1.28 | 0.08 |
| Dy75 | 2.66 | −0.26 −0.58 −2.58 | 0.21 |
| F35 | 2.76 | 1.55 −1.83 −1.37 | 0.06 |
| N1 | 2.79 | −1.36 −2.10 −1.25 | 0.15 |
| F36 | 2.81 | −1.32 −1.79 1.72 | 0.08 |
| F58 | 2.86 | −1.26 1.28 −2.22 | 0.80 |
| N5 | 2.96 | 2.92 0.16 0.39 | 0.09 |
| N11 | 2.96 | −2.92 0.09 0.50 | 0.06 |
| N2 | 3.03 | 1.51 −2.07 1.62 | 0.03 |
| F50 | 3.11 | 1.38 1.12 −2.56 | 0.07 |
| F33 | 3.14 | 1.12 0.80 2.83 | 0.06 |
| F18 | 4.89 | −0.53 −2.64 −4.08 | 0.96 |
| F41 | 6.24 | −4.64 −1.73 −3.79 | 0.38 |
| F29 | 6.77 | 1.18 −3.61 −5.61 | 0.32 |

VASP's levels round the last filled one were these, in eV.

```
 k-point     1 :       0.2300   -0.2720    0.2500
  band No.  band energies     occupation
    296       1.7728      2.00000
    297       1.8007      2.00000
    298       1.9884      2.00000
    299       2.0126      2.00000
    300       2.1623      2.00000
    301       6.0409      2.00000
    302       6.8229      0.00000
    303       6.9682      0.00000
    304       7.0109      0.00000
    305       7.1118      0.00000
    306       7.1217      0.00000
    307       7.1940      0.00000
```

The mean potential at the atoms differs from the perfect cell's so that +0.026 eV is added to each, and the perfect cell's highest filled level, 2.259 eV, is taken away. The shares are from VASP's projections on the atoms.

| Band | Level (eV) | Filling | Atoms spanned | Largest shares |
|---|---|---|---|---|
| 301 | 3.81 | 1.00 | 3.7 | Dy87 40%, Dy75 34%, Dy70 3% |
| 302 | 4.59 | 0.00 | 16.7 | Dy88 14%, Dy78 13%, Dy71 8% |

VASP's potentials at the atoms were these, in eV.

```
       1 -66.0269       2 -66.3356       3 -66.1768       4 -66.2344       5 -66.2628
       6 -66.1587       7 -66.3418       8 -66.3043       9 -66.1582      10 -66.2138
      11 -66.3068      12 -76.0919      13 -82.0262      14 -81.6296      15 -81.0255
      16 -80.9665      17 -81.9832      18 -81.5310      19 -81.1694      20 -81.8611
      21 -81.9464      22 -82.4177      23 -81.3884      24 -81.9692      25 -81.8614
      26 -81.6696      27 -81.4027      28 -82.1208      29 -81.7471      30 -81.6939
      31 -81.7962      32 -81.5189      33 -81.1799      34 -80.9628      35 -82.2547
      36 -82.5682      37 -81.9971      38 -81.4867      39 -81.2845      40 -80.8126
      41 -81.8988      42 -81.7111      43 -81.0909      44 -81.6059      45 -82.1017
      46 -82.4291      47 -81.4086      48 -82.0287      49 -81.8460      50 -81.2561
      51 -81.7086      52 -82.1778      53 -81.2729      54 -81.8224      55 -81.8677
      56 -80.8994      57 -81.1323      58 -80.7992      59 -82.1503      60 -82.2754
      61 -78.3722      62 -78.8352      63 -78.3816      64 -78.6173      65 -78.7178
      66 -78.4750      67 -78.6113      68 -78.6727      69 -38.5580      70 -38.1471
      71 -39.6221      72 -39.7021      73 -39.4974      74 -39.4659      75 -38.2200
      76 -38.7860      77 -39.2673      78 -39.6017      79 -38.0162      80 -38.1926
      81 -39.6298      82 -39.6608      83 -39.5970      84 -39.3864      85 -38.6804
      86 -38.7783      87 -38.3368      88 -39.6964
```

The point-charge model gives +0.186 eV for the images. Beyond 4.52 Å the 60 far atoms' potentials differ from the model's by −0.077 V, with a scatter of 0.236 V. So E_corr = 0.186 − (−1)(−0.077) = +0.109 eV.

E_defect − E_perfect = −1245.5069 − (−1253.6769) = 8.170 eV.

With the second sampling of k the same atoms gave this.

```
   1 F= -.12454394E+04 E0= -.12454394E+04  d E =-.675953E-17
```

There the difference is −1245.4394 − (−1253.6186) = 8.179 eV. The error bar is √(0.009² + 0.236² + 0.000²), which is rounded to 0.24 eV.

Against the pure elements, with E_F = 0, E_f = 8.170 + (0.109) + (−8.919) − (−5.676) + (−1)(1.661) = 3.38 ± 0.24 eV. It becomes 3.38 + (0.15) − (−3.97) = 7.50 eV when F-rich and 3.38 + (−2.94) − (−6.04) = 6.47 eV when F-poor. The first start shown for this charge has a formation energy lower by 0.465 eV, and that one counts.

##### Its transition levels

Its lowest states cross where E_F = (−1.56 − (−5.74))/1 = 4.17 eV, from +1 to 0 and E_F = (2.91 − (−1.56))/1 = 4.47 eV, from 0 to −1.

#### The O-on-F substitute, on site F9

##### Charge +1, with two parallel spins

VASP printed this energy after each step of the relaxation, in eV, and then these last iterations.

```
   1 F= -.12562821E+04 E0= -.12562818E+04  d E =-.698906E-03  mag=     2.0000
   1 F= -.12563395E+04 E0= -.12563395E+04  d E =-.125634E+04  mag=     2.0000
   2 F= -.12564594E+04 E0= -.12564594E+04  d E =-.125646E+04  mag=     2.0000
   3 F= -.12564611E+04 E0= -.12564611E+04  d E =-.125646E+04  mag=     2.0000
   4 F= -.12564584E+04 E0= -.12564584E+04  d E =-.125646E+04  mag=     2.0000
   5 F= -.12564551E+04 E0= -.12564551E+04  d E =-.125646E+04  mag=     2.0000
   6 F= -.12564481E+04 E0= -.12564481E+04  d E =-.125645E+04  mag=     2.0000
   7 F= -.12564644E+04 E0= -.12564644E+04  d E =-.125646E+04  mag=     2.0000
   8 F= -.12562286E+04 E0= -.12562286E+04  d E =-.125623E+04  mag=     2.0000
   9 F= -.12564629E+04 E0= -.12564629E+04  d E =-.125646E+04  mag=     2.0000
  10 F= -.12564604E+04 E0= -.12564604E+04  d E =-.125646E+04  mag=     2.0000
  11 F= -.12564461E+04 E0= -.12564461E+04  d E =-.125645E+04  mag=     2.0000
  12 F= -.12564556E+04 E0= -.12564556E+04  d E =-.125646E+04  mag=     2.0000
   1 F= -.12564561E+04 E0= -.12564561E+04  d E =-.163120E-05  mag=     2.0000

       N       E                     dE             d eps       ncg     rms          rms(c)
DAV:   1    -0.125645606769E+04   -0.12565E+04   -0.80275E-05   688   0.144E-02    0.317E-02
DAV:   2    -0.125645606727E+04    0.42329E-06   -0.97360E-06   672   0.834E-03    0.259E-02
DAV:   3    -0.125645606740E+04   -0.13396E-06   -0.38282E-06   672   0.433E-03
   1 F= -.12564561E+04 E0= -.12564561E+04  d E =-.163120E-05  mag=     2.0000

  free  energy   TOTEN  =     -1256.45606740 eV
  energy  without entropy=    -1256.45606577  energy(sigma->0) =    -1256.45606659
```

It started from the neutral state's atoms. In 14 steps F fell by 0.17 eV, E0 ended at −1256.4561 eV, and the largest force ended at 0.068 eV/Å. The cell's moment was held at 2.00 μB. The relaxation and the second sampling of k took 42 min of wall time on 16 CPU cores.

Its atoms are N 1 to 12, O 13, F 14 to 60, Al 61 to 68 and Dy 69 to 88. These are the relaxed atoms nearest to the defect, and any others that moved far or hold much spin, with the moments that VASP found in their spheres.

| Atom | From the defect (Å) | Offset x, y, z (Å) | Moved (Å) | Moment (μB) |
|---|---|---|---|---|
| O13 (the defect's) | 0.00 | 0.00 0.00 0.00 | 0.13 | 0.00 |
| Al63 | 1.78 | 0.22 0.55 1.68 | 0.21 | −0.01 |
| Dy87 | 2.21 | −1.37 1.64 −0.59 | 0.14 | 0.01 |
| Dy74 | 2.22 | 1.19 −0.66 −1.75 | 0.10 | 0.00 |
| F44 | 2.58 | −0.92 0.43 −2.38 | 0.23 | 0.00 |
| N1 | 2.70 | −0.07 2.38 1.28 | 0.12 | 0.45 |
| F26 | 2.78 | 1.71 −2.18 −0.10 | 0.10 | 0.00 |
| N10 | 2.93 | −1.29 −0.05 2.63 | 0.02 | 0.07 |
| F32 | 3.00 | 2.97 0.18 −0.33 | 0.06 | 0.00 |
| F56 | 3.06 | −3.03 0.15 −0.39 | 0.05 | 0.00 |
| N3 | 3.15 | 1.67 −0.07 2.67 | 0.02 | 0.07 |
| F19 | 3.16 | 0.35 2.70 −1.60 | 0.09 | 0.00 |
| F34 | 3.20 | −1.70 −2.71 −0.07 | 0.30 | 0.00 |
| Dy80 | 3.36 | −2.69 −1.41 1.44 | 0.12 | 0.01 |
| N2 | 5.58 | 2.91 2.38 4.12 | 0.03 | 0.10 |
| N7 | 5.63 | −1.25 −5.35 1.21 | 0.05 | 0.16 |

VASP's levels round the last filled one were these, in eV.

```
 spin component 1
 k-point     1 :       0.2300   -0.2720    0.2500
  band No.  band energies     occupation
    295       1.5125      1.00000
    296       1.5341      1.00000
    297       1.5944      1.00000
    298       1.7139      1.00000
    299       1.7992      1.00000
    300       1.9087      1.00000
    301       6.8304      0.00000
    302       7.0635      0.00000
    303       7.0979      0.00000
    304       7.1474      0.00000
    305       7.1927      0.00000
    306       7.2455      0.00000
 spin component 2
 k-point     1 :       0.2300   -0.2720    0.2500
  band No.  band energies     occupation
    293       1.6290      1.00000
    294       1.6668      1.00000
    295       1.7013      1.00000
    296       1.8545      1.00000
    297       1.9698      1.00000
    298       2.1090      0.99999
    299       2.2279      0.00001
    300       2.7457      0.00000
    301       6.8476      0.00000
    302       7.0744      0.00000
    303       7.1072      0.00000
    304       7.1618      0.00000
```

The mean potential at the atoms differs from the perfect cell's so that +0.052 eV is added to each, and the perfect cell's highest filled level, 2.259 eV, is taken away. The shares are from VASP's projections on the atoms.

| Spin | Band | Level (eV) | Filling | Atoms spanned | Largest shares |
|---|---|---|---|---|---|
| up | 300 | −0.30 | 1.00 | 11.8 | N10 15%, N3 15%, Dy80 9% |
| up | 301 | 4.62 | 0.00 | 22.2 | Dy78 11%, Dy88 10%, Dy80 6% |
| down | 298 | −0.10 | 1.00 | 16.3 | N8 12%, N2 11%, N7 10% |
| down | 299 | 0.02 | 0.00 | 13.6 | N7 16%, N2 11%, N4 10% |
| down | 300 | 0.54 | 0.00 | 4.1 | N1 46%, Dy75 9%, N10 7% |

The orbital that holds the hole, or part of it, spans 13.6 atoms and lies near the valence band's edge, so the hole has gone to the band. From this start the defect doesn't localise that carrier, so this isn't counted as a charge state of its own. The carrier is taken as free, which leaves out any weaker binding.

##### Charge +1, another start

VASP printed this energy after each step of the relaxation, in eV, and then these last iterations.

```
   1 F= -.12559567E+04 E0= -.12559567E+04  d E =-.281615E-05
   1 F= -.12560541E+04 E0= -.12560541E+04  d E =-.125605E+04
   2 F= -.12561790E+04 E0= -.12561790E+04  d E =-.125618E+04
   3 F= -.12561863E+04 E0= -.12561863E+04  d E =-.125619E+04
   4 F= -.12561900E+04 E0= -.12561900E+04  d E =-.125619E+04
   5 F= -.12561911E+04 E0= -.12561911E+04  d E =-.125619E+04
   1 F= -.12561919E+04 E0= -.12561919E+04  d E =-.270119E-05
   1 F= -.12561767E+04 E0= -.12561767E+04  d E =-.394137E-05
   1 F= -.12561926E+04 E0= -.12561926E+04  d E =-.304323E-05
   1 F= -.12561928E+04 E0= -.12561928E+04  d E =-.315501E-05

       N       E                     dE             d eps       ncg     rms          rms(c)
...
DAV:   4    -0.125619840024E+04    0.20787E-02   -0.35295E-02   640   0.391E-01    0.574E-01
DAV:   5    -0.125619505354E+04    0.33467E-02   -0.35423E-02   704   0.335E-01    0.388E-01
DAV:   6    -0.125619345909E+04    0.15944E-02   -0.18425E-02   720   0.316E-01    0.267E-01
DAV:   7    -0.125619329953E+04    0.15956E-03   -0.10287E-02   680   0.150E-01    0.214E-01
DAV:   8    -0.125619292394E+04    0.37559E-03   -0.24648E-03   408   0.682E-02    0.994E-02
DAV:   9    -0.125619278707E+04    0.13687E-03   -0.10866E-03   480   0.736E-02
   1 F= -.12561928E+04 E0= -.12561928E+04  d E =-.315501E-05

  free  energy   TOTEN  =     -1256.19278707 eV
  energy  without entropy=    -1256.19278391  energy(sigma->0) =    -1256.19278549
```

It started from the neutral state's atoms. In 10 steps F fell by 0.24 eV, E0 ended at −1256.1928 eV, and the largest force ended at 0.046 eV/Å. Its electrons are even in number, and this run had no unpaired spins. The relaxation and the second sampling of k took 17 min of wall time on 16 CPU cores.

Its atoms are N 1 to 12, O 13, F 14 to 60, Al 61 to 68 and Dy 69 to 88. These are the relaxed atoms nearest to the defect, and any others that moved far.

| Atom | From the defect (Å) | Offset x, y, z (Å) | Moved (Å) |
|---|---|---|---|
| O13 (the defect's) | 0.00 | 0.00 0.00 0.00 | 0.14 |
| Al63 | 1.79 | 0.25 0.62 1.66 | 0.21 |
| Dy74 | 2.22 | 1.20 −0.62 −1.76 | 0.10 |
| Dy87 | 2.23 | −1.34 1.70 −0.57 | 0.12 |
| F44 | 2.58 | −0.87 0.47 −2.38 | 0.23 |
| N1 | 2.71 | −0.02 2.42 1.22 | 0.08 |
| F26 | 2.76 | 1.74 −2.14 −0.11 | 0.11 |
| N10 | 2.92 | −1.27 0.01 2.63 | 0.05 |
| F32 | 3.02 | 2.99 0.23 −0.33 | 0.07 |
| F56 | 3.04 | −3.01 0.19 −0.39 | 0.04 |
| N3 | 3.16 | 1.69 −0.01 2.67 | 0.01 |
| F19 | 3.21 | 0.38 2.73 −1.64 | 0.06 |
| F34 | 3.21 | −1.72 −2.71 −0.10 | 0.35 |
| Dy80 | 3.30 | −2.66 −1.36 1.40 | 0.14 |

VASP's levels round the last filled one were these, in eV.

```
 k-point     1 :       0.2300   -0.2720    0.2500
  band No.  band energies     occupation
    294       1.5586      2.00000
    295       1.5980      2.00000
    296       1.6899      2.00000
    297       1.7395      2.00000
    298       1.8902      2.00000
    299       1.9223      1.99997
    300       2.0414      0.00003
    301       6.8405      0.00000
    302       7.0414      0.00000
    303       7.0651      0.00000
    304       7.1552      0.00000
    305       7.2218      0.00000
```

The mean potential at the atoms differs from the perfect cell's so that +0.057 eV is added to each, and the perfect cell's highest filled level, 2.259 eV, is taken away. The shares are from VASP's projections on the atoms.

| Band | Level (eV) | Filling | Atoms spanned | Largest shares |
|---|---|---|---|---|
| 299 | −0.28 | 1.00 | 15.7 | N7 13%, N4 10%, N3 9% |
| 300 | −0.16 | 0.00 | 16.9 | N1 14%, N7 8%, N2 7% |

The orbital that holds the hole, or part of it, spans 16.9 atoms and lies near the valence band's edge, so the hole has gone to the band. From this start the defect doesn't localise that carrier, so this isn't counted as a charge state of its own. The carrier is taken as free, which leaves out any weaker binding.

##### Charge 0

VASP printed this energy after each step of the relaxation, in eV, and then these last iterations.

```
   1 F= -.12539223E+04 E0= -.12539223E+04  d E =-.139600E-07  mag=     1.0000
   1 F= -.12541127E+04 E0= -.12541127E+04  d E =-.125411E+04  mag=     1.0000
   2 F= -.12542151E+04 E0= -.12542151E+04  d E =-.125422E+04  mag=     1.0000
   3 F= -.12542345E+04 E0= -.12542345E+04  d E =-.125423E+04  mag=     1.0000
   4 F= -.12542567E+04 E0= -.12542567E+04  d E =-.125426E+04  mag=     1.0000
   5 F= -.12542650E+04 E0= -.12542650E+04  d E =-.125427E+04  mag=     1.0000
   6 F= -.12542726E+04 E0= -.12542726E+04  d E =-.125427E+04  mag=     1.0000
   7 F= -.12542754E+04 E0= -.12542754E+04  d E =-.125428E+04  mag=     1.0000
   8 F= -.12537568E+04 E0= -.12537568E+04  d E =-.125376E+04  mag=     1.0000
   9 F= -.12542740E+04 E0= -.12542740E+04  d E =-.125427E+04  mag=     1.0000
  10 F= -.12542699E+04 E0= -.12542699E+04  d E =-.125427E+04  mag=     1.0000
  11 F= -.12542755E+04 E0= -.12542755E+04  d E =-.125428E+04  mag=     1.0000
  12 F= -.12540840E+04 E0= -.12540840E+04  d E =-.125408E+04  mag=     1.0000
  13 F= -.12542745E+04 E0= -.12542745E+04  d E =-.125427E+04  mag=     1.0000
   1 F= -.12542742E+04 E0= -.12542742E+04  d E =-.344053E-13  mag=     1.0000

       N       E                     dE             d eps       ncg     rms          rms(c)
DAV:   1    -0.125427417751E+04   -0.12543E+04   -0.10212E-04   720   0.271E-02    0.219E-02
DAV:   2    -0.125427417818E+04   -0.66983E-06   -0.17760E-05   672   0.149E-02    0.125E-02
DAV:   3    -0.125427417858E+04   -0.40264E-06   -0.63792E-06   672   0.699E-03
   1 F= -.12542742E+04 E0= -.12542742E+04  d E =-.344053E-13  mag=     1.0000

  free  energy   TOTEN  =     -1254.27417858 eV
  energy  without entropy=    -1254.27417858  energy(sigma->0) =    -1254.27417858
```

It has 1 hole more than the nominal charges would give. It started from PET-OMat's structure, with the bonds round one or two ions bent to hold the extra charge, slightly shaken. In 15 steps F fell by 0.35 eV, E0 ended at −1254.2742 eV, and the largest force ended at 0.058 eV/Å. The cell's moment is 1.00 μB. The relaxation and the second sampling of k took 27 min of wall time on 16 CPU cores.

Its atoms are N 1 to 12, O 13, F 14 to 60, Al 61 to 68 and Dy 69 to 88. These are the relaxed atoms nearest to the defect, and any others that moved far or hold much spin, with the moments that VASP found in their spheres.

| Atom | From the defect (Å) | Offset x, y, z (Å) | Moved (Å) | Moment (μB) |
|---|---|---|---|---|
| O13 (the defect's) | 0.00 | 0.00 0.00 0.00 | 0.12 | 0.00 |
| Al63 | 1.79 | 0.21 0.55 1.69 | 0.21 | −0.01 |
| Dy74 | 2.20 | 1.18 −0.67 −1.74 | 0.10 | 0.00 |
| Dy87 | 2.21 | −1.39 1.63 −0.56 | 0.13 | 0.02 |
| F44 | 2.58 | −0.94 0.43 −2.37 | 0.23 | 0.00 |
| N1 | 2.70 | −0.08 2.37 1.28 | 0.11 | 0.41 |
| F26 | 2.78 | 1.71 −2.19 −0.11 | 0.12 | 0.00 |
| N10 | 2.93 | −1.32 −0.04 2.62 | 0.03 | 0.08 |
| F32 | 2.98 | 2.95 0.18 −0.33 | 0.07 | 0.00 |
| F56 | 3.08 | −3.05 0.15 −0.39 | 0.05 | 0.00 |
| N3 | 3.15 | 1.66 −0.07 2.68 | 0.02 | 0.04 |
| F19 | 3.16 | 0.33 2.70 −1.60 | 0.09 | 0.00 |
| F34 | 3.20 | −1.72 −2.69 −0.08 | 0.27 | 0.00 |
| Dy80 | 3.42 | −2.73 −1.42 1.47 | 0.08 | 0.01 |

VASP's levels round the last filled one were these, in eV.

```
 spin component 1
 k-point     1 :       0.2300   -0.2720    0.2500
  band No.  band energies     occupation
    295       1.6703      1.00000
    296       1.7181      1.00000
    297       1.8536      1.00000
    298       1.9355      1.00000
    299       2.0758      1.00000
    300       2.1603      1.00000
    301       6.8227      0.00000
    302       7.0720      0.00000
    303       7.0929      0.00000
    304       7.1549      0.00000
    305       7.1822      0.00000
    306       7.2130      0.00000
 spin component 2
 k-point     1 :       0.2300   -0.2720    0.2500
  band No.  band energies     occupation
    294       1.7315      1.00000
    295       1.7585      1.00000
    296       1.8863      1.00000
    297       1.9516      1.00000
    298       2.1117      1.00000
    299       2.1652      1.00000
    300       2.6613      0.00000
    301       6.8299      0.00000
    302       7.0754      0.00000
    303       7.0950      0.00000
    304       7.1666      0.00000
    305       7.1863      0.00000
```

The mean potential at the atoms differs from the perfect cell's so that +0.025 eV is added to each, and the perfect cell's highest filled level, 2.259 eV, is taken away. The shares are from VASP's projections on the atoms.

| Spin | Band | Level (eV) | Filling | Atoms spanned | Largest shares |
|---|---|---|---|---|---|
| up | 300 | −0.07 | 1.00 | 14.6 | N7 14%, N2 11%, N8 9% |
| up | 301 | 4.59 | 0.00 | 22.8 | Dy78 11%, Dy88 10%, Dy80 5% |
| down | 299 | −0.07 | 1.00 | 15.1 | N7 13%, N2 12%, N4 8% |
| down | 300 | 0.43 | 0.00 | 4.6 | N1 43%, N10 9%, Dy75 9% |

E_defect − E_perfect = −1254.2742 − (−1253.6769) = −0.597 eV.

With the second sampling of k the same atoms gave this.

```
   1 F= -.12542125E+04 E0= -.12542125E+04  d E =-.151657E-15  mag=     1.0000
```

There the difference is −1254.2125 − (−1253.6186) = −0.594 eV. The error bar is √(0.003² + 0.003²), which is rounded to 0.01 eV.

Against the pure elements, with E_F = 0, E_f = −0.597 + (−2.857) − (−5.676) = 2.22 ± 0.01 eV. It becomes 2.22 + (−4.51) − (−3.97) = 1.68 eV when F-rich and 2.22 + (−5.54) − (−6.04) = 2.72 eV when F-poor.

##### Charge −1

VASP printed this energy after each step of the relaxation, in eV, and then these last iterations.

```
   1 F= -.12509165E+04 E0= -.12509165E+04  d E =-.722820E-35
   1 F= -.12512885E+04 E0= -.12512885E+04  d E =-.125129E+04
   2 F= -.12518025E+04 E0= -.12518025E+04  d E =-.125180E+04
   3 F= -.12518310E+04 E0= -.12518310E+04  d E =-.125183E+04
   4 F= -.12518463E+04 E0= -.12518463E+04  d E =-.125185E+04
   5 F= -.12518531E+04 E0= -.12518531E+04  d E =-.125185E+04
   6 F= -.12518577E+04 E0= -.12518577E+04  d E =-.125186E+04
   7 F= -.12518593E+04 E0= -.12518593E+04  d E =-.125186E+04
   8 F= -.12518595E+04 E0= -.12518595E+04  d E =-.125186E+04
   9 F= -.12518601E+04 E0= -.12518601E+04  d E =-.125186E+04
   1 F= -.12518598E+04 E0= -.12518598E+04  d E =-.101066E-33

       N       E                     dE             d eps       ncg     rms          rms(c)
...
DAV:   4    -0.125185872718E+04    0.13657E-01   -0.21080E-01   672   0.136E+00    0.372E-01
DAV:   5    -0.125186131184E+04   -0.25847E-02   -0.40040E-02   664   0.480E-01    0.376E-01
DAV:   6    -0.125186039405E+04    0.91779E-03   -0.53023E-03   672   0.186E-01    0.255E-01
DAV:   7    -0.125186000957E+04    0.38448E-03   -0.41320E-03   648   0.197E-01    0.116E-01
DAV:   8    -0.125185973208E+04    0.27749E-03   -0.16180E-03   592   0.201E-01    0.677E-02
DAV:   9    -0.125185975492E+04   -0.22833E-04   -0.15296E-03   568   0.109E-01
   1 F= -.12518598E+04 E0= -.12518598E+04  d E =-.101066E-33

  free  energy   TOTEN  =     -1251.85975492 eV
  energy  without entropy=    -1251.85975492  energy(sigma->0) =    -1251.85975492
```

At this charge every ion could keep its nominal one. It started from the perfect crystal's positions, slightly shaken. In 11 steps F fell by 0.94 eV, E0 ended at −1251.8598 eV, and the largest force ended at 0.037 eV/Å. Its electrons are even in number, and this run had no unpaired spins. The relaxation and the second sampling of k took 11 min of wall time on 16 CPU cores.

Its atoms are N 1 to 12, O 13, F 14 to 60, Al 61 to 68 and Dy 69 to 88. These are the relaxed atoms nearest to the defect, and any others that moved far.

| Atom | From the defect (Å) | Offset x, y, z (Å) | Moved (Å) |
|---|---|---|---|
| O13 (the defect's) | 0.00 | 0.00 0.00 0.00 | 0.12 |
| Al63 | 1.81 | 0.24 0.65 1.67 | 0.17 |
| Dy74 | 2.18 | 1.18 −0.63 −1.73 | 0.13 |
| Dy87 | 2.23 | −1.35 1.69 −0.52 | 0.11 |
| F44 | 2.58 | −0.92 0.45 −2.37 | 0.21 |
| N1 | 2.69 | −0.02 2.43 1.16 | 0.03 |
| F26 | 2.78 | 1.74 −2.16 −0.12 | 0.13 |
| N10 | 2.91 | −1.28 −0.02 2.62 | 0.03 |
| F32 | 2.99 | 2.96 0.22 −0.34 | 0.05 |
| F56 | 3.08 | −3.05 0.18 −0.39 | 0.05 |
| N3 | 3.14 | 1.68 −0.03 2.65 | 0.03 |
| F34 | 3.18 | −1.71 −2.68 −0.10 | 0.30 |
| F19 | 3.21 | 0.34 2.72 −1.68 | 0.06 |
| Dy80 | 3.36 | −2.69 −1.38 1.46 | 0.10 |

VASP's levels round the last filled one were these, in eV.

```
 k-point     1 :       0.2300   -0.2720    0.2500
  band No.  band energies     occupation
    295       1.8692      2.00000
    296       1.9130      2.00000
    297       1.9641      2.00000
    298       2.1213      2.00000
    299       2.1577      2.00000
    300       2.3321      2.00000
    301       6.8054      0.00000
    302       7.0239      0.00000
    303       7.0378      0.00000
    304       7.1397      0.00000
    305       7.1528      0.00000
    306       7.1905      0.00000
```

The mean potential at the atoms differs from the perfect cell's so that +0.003 eV is added to each, and the perfect cell's highest filled level, 2.259 eV, is taken away. The shares are from VASP's projections on the atoms.

| Band | Level (eV) | Filling | Atoms spanned | Largest shares |
|---|---|---|---|---|
| 300 | 0.08 | 1.00 | 9.3 | N1 27%, N10 10%, N3 7% |
| 301 | 4.55 | 0.00 | 18.5 | Dy78 13%, Dy88 13%, Dy81 4% |

VASP's potentials at the atoms were these, in eV.

```
       1 -65.8854       2 -66.2639       3 -66.0743       4 -66.1772       5 -66.0446
       6 -66.1059       7 -66.1273       8 -66.2437       9 -66.1623      10 -65.9976
      11 -66.1408      12 -66.1004      13 -74.6368      14 -82.0060      15 -81.5196
      16 -81.0647      17 -80.7585      18 -82.1905      19 -81.7684      20 -81.1120
      21 -81.9699      22 -82.3543      23 -81.4495      24 -81.9508      25 -81.7766
      26 -81.5487      27 -81.6754      28 -82.2244      29 -81.4606      30 -81.7773
      31 -81.7118      32 -81.4306      33 -81.0705      34 -80.9533      35 -82.3114
      36 -82.2613      37 -82.0410      38 -81.4878      39 -81.4219      40 -80.9657
      41 -81.8968      42 -81.8422      43 -81.0696      44 -81.7724      45 -82.2692
      46 -82.3365      47 -81.4761      48 -81.9850      49 -81.7707      50 -81.5557
      51 -81.7065      52 -82.1527      53 -81.4516      54 -81.7619      55 -81.7074
      56 -81.4920      57 -81.0140      58 -80.9229      59 -82.1055      60 -82.2942
      61 -78.3187      62 -78.3161      63 -77.9710      64 -78.5867      65 -78.1874
      66 -78.3386      67 -78.5088      68 -78.5347      69 -38.0369      70 -38.0454
      71 -39.6467      72 -39.7067      73 -39.6703      74 -39.0955      75 -38.5366
      76 -38.7099      77 -39.4042      78 -39.5502      79 -37.9924      80 -38.1367
      81 -39.6311      82 -39.7128      83 -39.5567      84 -39.5904      85 -38.6238
      86 -38.6972      87 -38.8001      88 -39.5607
```

The point-charge model gives +0.186 eV for the images. Beyond 4.52 Å the 57 far atoms' potentials differ from the model's by −0.002 V, with a scatter of 0.039 V. So E_corr = 0.186 − (−1)(−0.002) = +0.184 eV.

E_defect − E_perfect = −1251.8598 − (−1253.6769) = 1.817 eV.

With the second sampling of k the same atoms gave this.

```
   1 F= -.12518024E+04 E0= -.12518024E+04  d E =-.305973E-32
```

There the difference is −1251.8024 − (−1253.6186) = 1.816 eV. The error bar is √(0.001² + 0.039² + 0.001²), which is rounded to 0.04 eV.

Against the pure elements, with E_F = 0, E_f = 1.817 + (0.184) + (−2.857) − (−5.676) + (−1)(1.661) = 3.16 ± 0.04 eV. It becomes 3.16 + (−4.51) − (−3.97) = 2.62 eV when F-rich and 3.16 + (−5.54) − (−6.04) = 3.65 eV when F-poor.

##### Its transition levels

Its lowest states cross where E_F = (3.16 − (2.22))/1 = 0.94 eV, from 0 to −1.

#### The Mg-on-Al substitute, on site Al4

##### Charge +1, with two parallel spins

VASP printed this energy after each step of the relaxation, in eV, and then these last iterations.

```
   1 F= -.12502665E+04 E0= -.12502665E+04  d E =-.159497E-04  mag=     2.0000
   1 F= -.12503763E+04 E0= -.12503763E+04  d E =-.125038E+04  mag=     2.0000
   2 F= -.12505338E+04 E0= -.12505338E+04  d E =-.125053E+04  mag=     2.0000
   3 F= -.12505480E+04 E0= -.12505480E+04  d E =-.125055E+04  mag=     2.0000
   4 F= -.12505606E+04 E0= -.12505606E+04  d E =-.125056E+04  mag=     2.0000
   5 F= -.12505748E+04 E0= -.12505748E+04  d E =-.125057E+04  mag=     2.0000
   6 F= -.12505762E+04 E0= -.12505762E+04  d E =-.125058E+04  mag=     2.0000
   7 F= -.12505364E+04 E0= -.12505364E+04  d E =-.125054E+04  mag=     2.0000
   8 F= -.12505784E+04 E0= -.12505784E+04  d E =-.125058E+04  mag=     2.0000
   9 F= -.12505817E+04 E0= -.12505817E+04  d E =-.125058E+04  mag=     2.0000
  10 F= -.12505851E+04 E0= -.12505851E+04  d E =-.125059E+04  mag=     2.0000
  11 F= -.12502198E+04 E0= -.12502198E+04  d E =-.125022E+04  mag=     2.0000
  12 F= -.12505854E+04 E0= -.12505854E+04  d E =-.125059E+04  mag=     2.0000
  13 F= -.12504966E+04 E0= -.12504966E+04  d E =-.125050E+04  mag=     2.0000
  14 F= -.12505821E+04 E0= -.12505821E+04  d E =-.125058E+04  mag=     2.0000
  15 F= -.12505812E+04 E0= -.12505812E+04  d E =-.125058E+04  mag=     2.0000
  16 F= -.12505862E+04 E0= -.12505862E+04  d E =-.125059E+04  mag=     2.0000
   1 F= -.12505870E+04 E0= -.12505870E+04  d E =-.203380E-11  mag=     2.0000

       N       E                     dE             d eps       ncg     rms          rms(c)
DAV:   1    -0.125058695154E+04   -0.12506E+04   -0.31268E-05   672   0.130E-02    0.154E-02
DAV:   2    -0.125058695207E+04   -0.52167E-06   -0.72807E-06   672   0.754E-03    0.969E-03
DAV:   3    -0.125058695235E+04   -0.28968E-06   -0.28134E-06   648   0.357E-03
   1 F= -.12505870E+04 E0= -.12505870E+04  d E =-.203380E-11  mag=     2.0000

  free  energy   TOTEN  =     -1250.58695235 eV
  energy  without entropy=    -1250.58695235  energy(sigma->0) =    -1250.58695235
```

It has 2 holes more than the nominal charges would give. It started from the neutral state's atoms. In 18 steps F fell by 0.32 eV, E0 ended at −1250.5869 eV, and the largest force ended at 0.158 eV/Å. The cell's moment was held at 2.00 μB. The relaxation and the second sampling of k took 37 min of wall time on 16 CPU cores.

Its atoms are N 1 to 12, F 13 to 60, Mg 61, Al 62 to 68 and Dy 69 to 88. These are the relaxed atoms nearest to the defect, and any others that moved far or hold much spin, with the moments that VASP found in their spheres.

| Atom | From the defect (Å) | Offset x, y, z (Å) | Moved (Å) | Moment (μB) |
|---|---|---|---|---|
| Mg61 (the defect's) | 0.00 | 0.00 0.00 0.00 | 0.09 | 0.00 |
| F22 | 1.95 | −0.15 −0.55 1.86 | 0.24 | 0.00 |
| N3 | 2.00 | −1.56 −0.79 −0.98 | 0.14 | 0.09 |
| N2 | 2.05 | −0.43 1.89 0.68 | 0.25 | 0.48 |
| N4 | 2.07 | 1.54 −0.76 −1.15 | 0.22 | 0.39 |
| Dy70 | 2.98 | −0.10 −2.11 −2.10 | 0.10 | 0.00 |
| Al63 | 3.08 | −0.32 2.95 −0.83 | 0.07 | −0.01 |
| F35 | 3.09 | −0.16 2.00 −2.36 | 0.05 | 0.00 |
| Dy78 | 3.22 | −1.66 1.10 2.53 | 0.25 | 0.01 |
| F60 | 3.41 | 2.69 1.98 0.68 | 0.16 | 0.00 |
| F55 | 3.43 | 2.70 −0.45 2.06 | 0.07 | 0.00 |
| Al64 | 3.47 | −2.99 0.02 −1.76 | 0.06 | 0.00 |
| F49 | 3.51 | 1.38 −2.69 1.78 | 0.11 | 0.00 |
| Al67 | 3.60 | 3.12 0.00 −1.79 | 0.16 | −0.01 |
| N7 | 3.89 | 2.65 1.68 −2.30 | 0.12 | 0.16 |

VASP's levels round the last filled one were these, in eV.

```
 spin component 1
 k-point     1 :       0.2300   -0.2720    0.2500
  band No.  band energies     occupation
    295       1.6444      1.00000
    296       1.6836      1.00000
    297       1.7901      1.00000
    298       1.9377      1.00000
    299       2.0110      1.00000
    300       2.1212      1.00000
    301       6.7649      0.00000
    302       7.0402      0.00000
    303       7.0726      0.00000
    304       7.1326      0.00000
    305       7.1637      0.00000
    306       7.1841      0.00000
 spin component 2
 k-point     1 :       0.2300   -0.2720    0.2500
  band No.  band energies     occupation
    293       1.6994      1.00000
    294       1.7693      1.00000
    295       1.9159      1.00000
    296       2.0029      1.00000
    297       2.0924      1.00000
    298       2.1597      1.00000
    299       2.6111      0.00000
    300       2.9214      0.00000
    301       6.7873      0.00000
    302       7.0508      0.00000
    303       7.0911      0.00000
    304       7.1500      0.00000
```

The mean potential at the atoms differs from the perfect cell's so that +0.068 eV is added to each, and the perfect cell's highest filled level, 2.259 eV, is taken away. The shares are from VASP's projections on the atoms.

| Spin | Band | Level (eV) | Filling | Atoms spanned | Largest shares |
|---|---|---|---|---|---|
| up | 300 | −0.07 | 1.00 | 10.7 | N1 20%, N8 14%, N10 12% |
| up | 301 | 4.57 | 0.00 | 18.8 | Dy77 17%, Dy87 7%, Dy69 5% |
| down | 298 | −0.03 | 1.00 | 13.3 | N1 13%, N3 12%, N10 11% |
| down | 299 | 0.42 | 0.00 | 8 | N4 27%, N7 14%, N2 11% |
| down | 300 | 0.73 | 0.00 | 5.4 | N2 38%, N4 12%, Dy76 9% |

VASP's potentials at the atoms were these, in eV.

```
       1 -66.1967       2 -67.3812       3 -65.9897       4 -67.0785       5 -66.3285
       6 -66.3542       7 -66.7595       8 -66.1725       9 -66.2632      10 -66.0945
      11 -66.2199      12 -66.1543      13 -82.1157      14 -81.3835      15 -81.3344
      16 -81.0312      17 -82.1562      18 -81.8049      19 -80.9679      20 -82.0090
      21 -82.1553      22 -81.9274      23 -81.3565      24 -82.0417      25 -81.7867
      26 -81.8585      27 -81.6833      28 -82.2191      29 -81.6000      30 -81.7360
      31 -81.5889      32 -81.6625      33 -81.2316      34 -81.0256      35 -82.2736
      36 -81.9216      37 -81.9245      38 -81.4082      39 -81.3388      40 -80.9524
      41 -82.2955      42 -81.8929      43 -80.9616      44 -82.0789      45 -82.4581
      46 -82.1801      47 -81.4435      48 -81.7981      49 -81.7142      50 -81.6591
      51 -81.7573      52 -82.0459      53 -81.7243      54 -81.6243      55 -81.5568
      56 -81.5597      57 -80.9133      58 -80.8940      59 -82.1182      60 -82.2661
      61 -39.9003      62 -78.4005      63 -78.4796      64 -78.3124      65 -78.3054
      66 -78.2604      67 -78.5827      68 -78.4618      69 -38.3558      70 -37.9730
      71 -39.4481      72 -39.6102      73 -39.5864      74 -39.6324      75 -38.6465
      76 -38.9301      77 -39.6005      78 -39.7665      79 -37.8982      80 -38.0933
      81 -39.4478      82 -39.5969      83 -39.5963      84 -39.5082      85 -38.7896
      86 -38.5728      87 -39.3770      88 -39.4196
```

The point-charge model gives +0.186 eV for the images. Beyond 4.52 Å the 56 far atoms' potentials differ from the model's by +0.088 V, with a scatter of 0.087 V. So E_corr = 0.186 − (+1)(0.088) = +0.098 eV.

E_defect − E_perfect = −1250.5869 − (−1253.6769) = 3.090 eV.

With the second sampling of k the same atoms gave this.

```
   1 F= -.12504972E+04 E0= -.12504972E+04  d E =-.191281E-24  mag=     2.0000
```

There the difference is −1250.4972 − (−1253.6186) = 3.121 eV. The error bar is √(0.031² + 0.087² + 0.006²), which is rounded to 0.09 eV.

Against the pure elements, with E_F = 0, E_f = 3.090 + (0.098) + (−6.668) − (−4.028) + (+1)(1.661) = 2.21 ± 0.09 eV. It becomes 2.21 + (−3.29) − (−2.58) = 1.50 eV when F-rich and 2.21 + (−0.19) − (−0.52) = 2.53 eV when F-poor.

##### Charge +1, another start

VASP printed this energy after each step of the relaxation, in eV, and then these last iterations.

```
   1 F= -.12500456E+04 E0= -.12500456E+04  d E =-.154434E-04
   1 F= -.12500908E+04 E0= -.12500908E+04  d E =-.125009E+04
   2 F= -.12502144E+04 E0= -.12502144E+04  d E =-.125021E+04
   3 F= -.12502174E+04 E0= -.12502174E+04  d E =-.125022E+04
   4 F= -.12502196E+04 E0= -.12502196E+04  d E =-.125022E+04
   1 F= -.12502198E+04 E0= -.12502198E+04  d E =-.281874E-06

       N       E                     dE             d eps       ncg     rms          rms(c)
...
DAV:   8    -0.125022358728E+04    0.26535E-02   -0.20020E-02   696   0.297E-01    0.400E-01
DAV:   9    -0.125022177112E+04    0.18162E-02   -0.11848E-02   688   0.207E-01    0.258E-01
DAV:  10    -0.125022075182E+04    0.10193E-02   -0.22432E-03   560   0.162E-01    0.157E-01
DAV:  11    -0.125022011319E+04    0.63863E-03   -0.47463E-03   712   0.279E-01    0.206E-01
DAV:  12    -0.125021982805E+04    0.28514E-03   -0.32494E-03   664   0.135E-01    0.846E-02
DAV:  13    -0.125021976549E+04    0.62568E-04   -0.47475E-04   400   0.645E-02
   1 F= -.12502198E+04 E0= -.12502198E+04  d E =-.281874E-06

  free  energy   TOTEN  =     -1250.21976549 eV
  energy  without entropy=    -1250.21976520  energy(sigma->0) =    -1250.21976535
```

It started from the neutral state's atoms. In 6 steps F fell by 0.17 eV, E0 ended at −1250.2198 eV, and the largest force ended at 0.037 eV/Å. Its electrons are even in number, and this run had no unpaired spins. The relaxation and the second sampling of k took 13 min of wall time on 16 CPU cores.

Its atoms are N 1 to 12, F 13 to 60, Mg 61, Al 62 to 68 and Dy 69 to 88. These are the relaxed atoms nearest to the defect, and any others that moved far.

| Atom | From the defect (Å) | Offset x, y, z (Å) | Moved (Å) |
|---|---|---|---|
| Mg61 (the defect's) | 0.00 | 0.00 0.00 0.00 | 0.10 |
| F22 | 1.95 | −0.21 −0.64 1.83 | 0.18 |
| N2 | 2.02 | −0.45 1.84 0.69 | 0.20 |
| N4 | 2.04 | 1.48 −0.83 −1.14 | 0.23 |
| N3 | 2.06 | −1.63 −0.81 −0.97 | 0.14 |
| Dy70 | 2.97 | −0.11 −2.13 −2.07 | 0.05 |
| Al63 | 3.02 | −0.38 2.89 −0.81 | 0.03 |
| F35 | 3.07 | −0.22 1.96 −2.36 | 0.05 |
| Dy78 | 3.14 | −1.69 1.07 2.42 | 0.13 |
| F55 | 3.38 | 2.65 −0.47 2.05 | 0.05 |
| F60 | 3.40 | 2.69 1.97 0.66 | 0.08 |
| Al67 | 3.48 | 3.00 0.00 −1.77 | 0.11 |
| Al64 | 3.53 | −3.06 −0.01 −1.76 | 0.08 |
| F49 | 3.56 | 1.36 −2.75 1.80 | 0.05 |

VASP's levels round the last filled one were these, in eV.

```
 k-point     1 :       0.2300   -0.2720    0.2500
  band No.  band energies     occupation
    294       1.6182      2.00000
    295       1.6703      2.00000
    296       1.7667      2.00000
    297       1.8241      2.00000
    298       1.9303      2.00000
    299       1.9766      2.00000
    300       2.1110      0.00000
    301       6.7653      0.00000
    302       7.0396      0.00000
    303       7.0751      0.00000
    304       7.1247      0.00000
    305       7.1419      0.00000
```

The mean potential at the atoms differs from the perfect cell's so that +0.081 eV is added to each, and the perfect cell's highest filled level, 2.259 eV, is taken away. The shares are from VASP's projections on the atoms.

| Band | Level (eV) | Filling | Atoms spanned | Largest shares |
|---|---|---|---|---|
| 299 | −0.20 | 1.00 | 16.6 | N8 12%, N4 9%, N3 8% |
| 300 | −0.07 | 0.00 | 14.9 | N4 13%, N2 13%, N3 11% |

The orbital that holds the hole, or part of it, spans 14.9 atoms and lies near the valence band's edge, so the hole has gone to the band. Another start for this charge left no carrier in a band, and that one counts as the defect's own state. Its cell's energy is 0.37 eV lower than this.

##### Charge 0

VASP printed this energy after each step of the relaxation, in eV, and then these last iterations.

```
   1 F= -.12478324E+04 E0= -.12478324E+04  d E =-.117849E-31  mag=     1.0000
   1 F= -.12480505E+04 E0= -.12480505E+04  d E =-.124805E+04  mag=     1.0000
   2 F= -.12481489E+04 E0= -.12481489E+04  d E =-.124815E+04  mag=     1.0000
   3 F= -.12481568E+04 E0= -.12481568E+04  d E =-.124816E+04  mag=     1.0000
   4 F= -.12481625E+04 E0= -.12481625E+04  d E =-.124816E+04  mag=     1.0000
   5 F= -.12481677E+04 E0= -.12481677E+04  d E =-.124817E+04  mag=     1.0000
   6 F= -.12481655E+04 E0= -.12481655E+04  d E =-.124817E+04  mag=     1.0000
   7 F= -.12481718E+04 E0= -.12481718E+04  d E =-.124817E+04  mag=     1.0000
   8 F= -.12481231E+04 E0= -.12481231E+04  d E =-.124812E+04  mag=     1.0000
   9 F= -.12481727E+04 E0= -.12481727E+04  d E =-.124817E+04  mag=     1.0000
  10 F= -.12481755E+04 E0= -.12481755E+04  d E =-.124818E+04  mag=     1.0000
  11 F= -.12480191E+04 E0= -.12480191E+04  d E =-.124802E+04  mag=     1.0000
  12 F= -.12481753E+04 E0= -.12481753E+04  d E =-.124818E+04  mag=     1.0000
  13 F= -.12480925E+04 E0= -.12480925E+04  d E =-.124809E+04  mag=     1.0000
  14 F= -.12481729E+04 E0= -.12481729E+04  d E =-.124817E+04  mag=     1.0000
   1 F= -.12481736E+04 E0= -.12481736E+04  d E =-.540181E-20  mag=     1.0000

       N       E                     dE             d eps       ncg     rms          rms(c)
DAV:   1    -0.124817358635E+04   -0.12482E+04   -0.22905E-04   720   0.203E-02    0.521E-02
DAV:   2    -0.124817358742E+04   -0.10758E-05   -0.35149E-05   672   0.128E-02    0.384E-02
DAV:   3    -0.124817358833E+04   -0.90170E-06   -0.14798E-05   648   0.664E-03
   1 F= -.12481736E+04 E0= -.12481736E+04  d E =-.540181E-20  mag=     1.0000

  free  energy   TOTEN  =     -1248.17358833 eV
  energy  without entropy=    -1248.17358833  energy(sigma->0) =    -1248.17358833
```

It has 1 hole more than the nominal charges would give. It started from PET-OMat's structure, with the bonds round one or two ions bent to hold the extra charge, slightly shaken. In 16 steps F fell by 0.34 eV, E0 ended at −1248.1736 eV, and the largest force ended at 0.117 eV/Å. The cell's moment is 1.00 μB. The relaxation and the second sampling of k took 34 min of wall time on 16 CPU cores.

Its atoms are N 1 to 12, F 13 to 60, Mg 61, Al 62 to 68 and Dy 69 to 88. These are the relaxed atoms nearest to the defect, and any others that moved far or hold much spin, with the moments that VASP found in their spheres.

| Atom | From the defect (Å) | Offset x, y, z (Å) | Moved (Å) | Moment (μB) |
|---|---|---|---|---|
| Mg61 (the defect's) | 0.00 | 0.00 0.00 0.00 | 0.09 | 0.00 |
| F22 | 1.97 | −0.22 −0.67 1.84 | 0.18 | 0.00 |
| N2 | 2.01 | −0.44 1.83 0.71 | 0.20 | 0.15 |
| N4 | 2.03 | 1.48 −0.82 −1.12 | 0.22 | 0.20 |
| N3 | 2.05 | −1.62 −0.82 −0.97 | 0.14 | 0.16 |
| Dy70 | 2.96 | −0.09 −2.13 −2.06 | 0.04 | −0.01 |
| Al63 | 3.01 | −0.39 2.88 −0.79 | 0.04 | 0.00 |
| F35 | 3.06 | −0.21 1.95 −2.35 | 0.05 | 0.00 |
| Dy78 | 3.11 | −1.69 1.06 2.39 | 0.10 | 0.01 |
| F55 | 3.38 | 2.63 −0.49 2.07 | 0.06 | 0.00 |
| F60 | 3.40 | 2.70 1.97 0.65 | 0.07 | 0.00 |
| Al67 | 3.48 | 3.00 0.00 −1.76 | 0.11 | 0.00 |
| Al64 | 3.52 | −3.05 −0.01 −1.76 | 0.06 | 0.00 |
| Dy69 | 3.57 | 2.87 −2.11 0.22 | 0.01 | 0.03 |

VASP's levels round the last filled one were these, in eV.

```
 spin component 1
 k-point     1 :       0.2300   -0.2720    0.2500
  band No.  band energies     occupation
    295       1.7014      1.00000
    296       1.7608      1.00000
    297       1.8616      1.00000
    298       1.9425      1.00000
    299       2.0107      1.00000
    300       2.0969      1.00000
    301       6.7462      0.00000
    302       7.0379      0.00000
    303       7.0662      0.00000
    304       7.1060      0.00000
    305       7.1327      0.00000
    306       7.1675      0.00000
 spin component 2
 k-point     1 :       0.2300   -0.2720    0.2500
  band No.  band energies     occupation
    294       1.7957      1.00000
    295       1.9038      1.00000
    296       1.9634      1.00000
    297       2.0511      1.00000
    298       2.1223      1.00000
    299       2.2424      1.00000
    300       2.5314      0.00000
    301       6.7556      0.00000
    302       7.0400      0.00000
    303       7.0700      0.00000
    304       7.1085      0.00000
    305       7.1367      0.00000
```

The mean potential at the atoms differs from the perfect cell's so that +0.053 eV is added to each, and the perfect cell's highest filled level, 2.259 eV, is taken away. The shares are from VASP's projections on the atoms.

| Spin | Band | Level (eV) | Filling | Atoms spanned | Largest shares |
|---|---|---|---|---|---|
| up | 300 | −0.11 | 1.00 | 13.5 | N8 19%, N1 9%, N9 7% |
| up | 301 | 4.54 | 0.00 | 21 | Dy77 14%, Dy87 8%, Dy88 7% |
| down | 299 | 0.04 | 1.00 | 13.3 | N2 19%, N4 10%, N3 9% |
| down | 300 | 0.33 | 0.00 | 9.3 | N4 20%, N3 16%, N2 15% |

E_defect − E_perfect = −1248.1736 − (−1253.6769) = 5.503 eV.

With the second sampling of k the same atoms gave this.

```
   1 F= -.12481012E+04 E0= -.12481012E+04  d E =-.118129E-22  mag=     1.0000
```

There the difference is −1248.1012 − (−1253.6186) = 5.517 eV. The error bar is √(0.014² + 0.004²), which is rounded to 0.02 eV.

Against the pure elements, with E_F = 0, E_f = 5.503 + (−6.668) − (−4.028) = 2.86 ± 0.02 eV. It becomes 2.86 + (−3.29) − (−2.58) = 2.16 eV when F-rich and 2.86 + (−0.19) − (−0.52) = 3.19 eV when F-poor.

##### Charge −1

VASP printed this energy after each step of the relaxation, in eV, and then these last iterations.

```
   1 F= -.12444045E+04 E0= -.12444045E+04  d E =-.364061E-34
   1 F= -.12452190E+04 E0= -.12452190E+04  d E =-.124522E+04
   2 F= -.12456178E+04 E0= -.12456178E+04  d E =-.124562E+04
   3 F= -.12456551E+04 E0= -.12456551E+04  d E =-.124566E+04
   4 F= -.12456739E+04 E0= -.12456739E+04  d E =-.124567E+04
   5 F= -.12456825E+04 E0= -.12456825E+04  d E =-.124568E+04
   6 F= -.12456856E+04 E0= -.12456856E+04  d E =-.124569E+04
   7 F= -.12456871E+04 E0= -.12456871E+04  d E =-.124569E+04
   8 F= -.12456875E+04 E0= -.12456875E+04  d E =-.124569E+04
   1 F= -.12456878E+04 E0= -.12456878E+04  d E =-.830006E-25
   1 F= -.12456365E+04 E0= -.12456365E+04  d E =-.331488E-11
   1 F= -.12456882E+04 E0= -.12456882E+04  d E =-.125269E-25
   1 F= -.12456652E+04 E0= -.12456652E+04  d E =-.314304E-34
   1 F= -.12456882E+04 E0= -.12456882E+04  d E =-.143198E-26

       N       E                     dE             d eps       ncg     rms          rms(c)
...
DAV:   7    -0.124569184576E+04    0.31833E-02   -0.61628E-02   656   0.737E-01    0.503E-01
DAV:   8    -0.124568824390E+04    0.36019E-02   -0.20002E-02   712   0.755E-01    0.222E-01
DAV:   9    -0.124568970163E+04   -0.14577E-02   -0.23405E-02   728   0.398E-01    0.311E-01
DAV:  10    -0.124568893257E+04    0.76906E-03   -0.29431E-03   696   0.170E-01    0.225E-01
DAV:  11    -0.124568831258E+04    0.61999E-03   -0.24757E-03   576   0.149E-01    0.108E-01
DAV:  12    -0.124568821721E+04    0.95371E-04   -0.45393E-04   408   0.808E-02
   1 F= -.12456882E+04 E0= -.12456882E+04  d E =-.143198E-26

  free  energy   TOTEN  =     -1245.68821721 eV
  energy  without entropy=    -1245.68821721  energy(sigma->0) =    -1245.68821721
```

At this charge every ion could keep its nominal one. It started from the perfect crystal's positions, slightly shaken. In 14 steps F fell by 1.28 eV, E0 ended at −1245.6882 eV, and the largest force ended at 0.023 eV/Å. Its electrons are even in number, and this run had no unpaired spins. The relaxation and the second sampling of k took 20 min of wall time on 16 CPU cores.

Its atoms are N 1 to 12, F 13 to 60, Mg 61, Al 62 to 68 and Dy 69 to 88. These are the relaxed atoms nearest to the defect, and any others that moved far.

| Atom | From the defect (Å) | Offset x, y, z (Å) | Moved (Å) |
|---|---|---|---|
| Mg61 (the defect's) | 0.00 | 0.00 0.00 0.00 | 0.07 |
| F22 | 2.01 | −0.20 −0.71 1.86 | 0.15 |
| N2 | 2.01 | −0.41 1.80 0.79 | 0.22 |
| N4 | 2.01 | 1.47 −0.88 −1.06 | 0.21 |
| N3 | 2.05 | −1.63 −0.87 −0.88 | 0.12 |
| Dy70 | 2.92 | −0.11 −2.14 −1.98 | 0.03 |
| Al63 | 2.94 | −0.39 2.82 −0.71 | 0.06 |
| F35 | 2.97 | −0.21 1.88 −2.28 | 0.07 |
| Dy78 | 3.08 | −1.67 1.02 2.38 | 0.04 |
| F60 | 3.40 | 2.72 1.93 0.68 | 0.04 |
| Al67 | 3.41 | 2.96 −0.04 −1.69 | 0.07 |
| F55 | 3.42 | 2.63 −0.53 2.13 | 0.05 |
| Al64 | 3.47 | −3.03 −0.06 −1.69 | 0.04 |
| Dy69 | 3.57 | 2.84 −2.15 0.23 | 0.06 |

VASP's levels round the last filled one were these, in eV.

```
 k-point     1 :       0.2300   -0.2720    0.2500
  band No.  band energies     occupation
    295       1.9315      2.00000
    296       2.0201      2.00000
    297       2.0877      2.00000
    298       2.1504      2.00000
    299       2.2716      2.00000
    300       2.4661      2.00000
    301       6.7145      0.00000
    302       6.9870      0.00000
    303       7.0326      0.00000
    304       7.0626      0.00000
    305       7.0963      0.00000
    306       7.1117      0.00000
```

The mean potential at the atoms differs from the perfect cell's so that +0.032 eV is added to each, and the perfect cell's highest filled level, 2.259 eV, is taken away. The shares are from VASP's projections on the atoms.

| Band | Level (eV) | Filling | Atoms spanned | Largest shares |
|---|---|---|---|---|
| 300 | 0.24 | 1.00 | 9.6 | N4 19%, N3 18%, N2 14% |
| 301 | 4.49 | 0.00 | 16 | Dy77 19%, Dy87 9%, Dy88 7% |

VASP's potentials at the atoms were these, in eV.

```
       1 -66.2501       2 -65.7595       3 -65.5977       4 -65.6848       5 -66.0757
       6 -66.0659       7 -66.2110       8 -66.2115       9 -66.1458      10 -66.1148
      11 -66.0955      12 -66.0986      13 -81.9734      14 -81.5267      15 -81.5151
      16 -81.1263      17 -82.2599      18 -81.9696      19 -81.1256      20 -82.0775
      21 -82.3448      22 -81.7645      23 -81.5083      24 -81.8236      25 -81.6256
      26 -81.7104      27 -81.8390      28 -82.1911      29 -81.7257      30 -81.7789
      31 -81.5618      32 -81.7012      33 -80.7493      34 -81.0576      35 -82.2243
      36 -82.0618      37 -82.0348      38 -81.5704      39 -81.5642      40 -81.1395
      41 -82.3782      42 -81.8530      43 -81.1018      44 -82.1226      45 -82.4227
      46 -82.3313      47 -81.5094      48 -81.9376      49 -81.7297      50 -81.7900
      51 -81.8861      52 -82.1452      53 -81.7686      54 -81.8298      55 -81.6072
      56 -81.6538      57 -80.9783      58 -80.8831      59 -82.2875      60 -82.2227
      61 -39.2458      62 -78.2964      63 -78.1596      64 -78.3315      65 -78.3368
      66 -78.3202      67 -78.3424      68 -78.5028      69 -37.8913      70 -37.6533
      71 -39.6086      72 -39.8223      73 -39.7252      74 -39.7313      75 -38.6914
      76 -38.4282      77 -39.5259      78 -39.1457      79 -37.8174      80 -38.0340
      81 -39.5924      82 -39.7809      83 -39.7673      84 -39.7059      85 -38.6739
      86 -38.6574      87 -39.5269      88 -39.5523
```

The point-charge model gives +0.186 eV for the images. Beyond 4.52 Å the 55 far atoms' potentials differ from the model's by +0.030 V, with a scatter of 0.056 V. So E_corr = 0.186 − (−1)(0.030) = +0.216 eV.

E_defect − E_perfect = −1245.6882 − (−1253.6769) = 7.989 eV.

With the second sampling of k the same atoms gave this.

```
   1 F= -.12456233E+04 E0= -.12456233E+04  d E =-.123680E-29
```

There the difference is −1245.6233 − (−1253.6186) = 7.995 eV. The error bar is √(0.007² + 0.056² + 0.001²), which is rounded to 0.06 eV.

Against the pure elements, with E_F = 0, E_f = 7.989 + (0.216) + (−6.668) − (−4.028) + (−1)(1.661) = 3.90 ± 0.06 eV. It becomes 3.90 + (−3.29) − (−2.58) = 3.20 eV when F-rich and 3.90 + (−0.19) − (−0.52) = 4.23 eV when F-poor.

##### Its transition levels

Its lowest states cross where E_F = (2.86 − (2.21))/1 = 0.65 eV, from +1 to 0 and E_F = (3.90 − (2.86))/1 = 1.04 eV, from 0 to −1.

#### The Zr-on-Dy substitute, on site Dy1

##### Charge +1

VASP printed this energy after each step of the relaxation, in eV, and then these last iterations.

```
   1 F= -.12469373E+04 E0= -.12469373E+04  d E =-.793427E-32
   1 F= -.12478703E+04 E0= -.12478703E+04  d E =-.124787E+04
   2 F= -.12481252E+04 E0= -.12481252E+04  d E =-.124813E+04
   3 F= -.12481636E+04 E0= -.12481636E+04  d E =-.124816E+04
   4 F= -.12481808E+04 E0= -.12481808E+04  d E =-.124818E+04
   5 F= -.12481852E+04 E0= -.12481852E+04  d E =-.124819E+04
   6 F= -.12481878E+04 E0= -.12481878E+04  d E =-.124819E+04
   7 F= -.12481892E+04 E0= -.12481892E+04  d E =-.124819E+04
   8 F= -.12481905E+04 E0= -.12481905E+04  d E =-.124819E+04
   9 F= -.12481909E+04 E0= -.12481909E+04  d E =-.124819E+04
   1 F= -.12481916E+04 E0= -.12481916E+04  d E =-.107133E-16
   1 F= -.12481917E+04 E0= -.12481917E+04  d E =-.152471E-19
   1 F= -.12481921E+04 E0= -.12481921E+04  d E =-.379782E-20

       N       E                     dE             d eps       ncg     rms          rms(c)
...
DAV:   2    -0.124823855268E+04    0.56559E-01   -0.40598E-01   664   0.162E+00    0.115E+00
DAV:   3    -0.124819550368E+04    0.43049E-01   -0.54803E-02   656   0.974E-01    0.471E-01
DAV:   4    -0.124819193412E+04    0.35696E-02   -0.60447E-02   696   0.737E-01    0.228E-01
DAV:   5    -0.124819236066E+04   -0.42654E-03   -0.10847E-02   728   0.264E-01    0.208E-01
DAV:   6    -0.124819204433E+04    0.31633E-03   -0.29165E-03   632   0.150E-01    0.110E-01
DAV:   7    -0.124819206733E+04   -0.23005E-04   -0.11961E-03   600   0.106E-01
   1 F= -.12481921E+04 E0= -.12481921E+04  d E =-.379782E-20

  free  energy   TOTEN  =     -1248.19206733 eV
  energy  without entropy=    -1248.19206733  energy(sigma->0) =    -1248.19206733
```

At this charge every ion could keep its nominal one. It started from the perfect crystal's positions, slightly shaken. In 13 steps F fell by 1.25 eV, E0 ended at −1248.1921 eV, and the largest force ended at 0.083 eV/Å. Its electrons are even in number, and this run had no unpaired spins. The relaxation and the second sampling of k took 17 min of wall time on 16 CPU cores.

Its atoms are N 1 to 12, F 13 to 60, Al 61 to 68, Zr 69 and Dy 70 to 88. These are the relaxed atoms nearest to the defect, and any others that moved far.

| Atom | From the defect (Å) | Offset x, y, z (Å) | Moved (Å) |
|---|---|---|---|
| Zr69 (the defect's) | 0.00 | 0.00 0.00 0.00 | 0.11 |
| N5 | 2.09 | 0.01 −1.68 −1.24 | 0.14 |
| N9 | 2.11 | 1.42 1.25 −0.92 | 0.13 |
| N4 | 2.13 | −1.44 1.25 −0.95 | 0.15 |
| F33 | 2.15 | 1.19 −0.93 1.53 | 0.21 |
| F49 | 2.24 | −1.44 −0.70 1.57 | 0.14 |
| F55 | 2.41 | −0.14 1.51 1.88 | 0.12 |
| Al67 | 2.78 | 0.02 2.08 −1.84 | 0.03 |
| Al62 | 3.26 | 1.48 −2.75 −0.93 | 0.03 |
| Al65 | 3.32 | −1.49 −2.77 −1.07 | 0.04 |
| N6 | 3.53 | 2.99 −1.75 −0.71 | 0.02 |
| N12 | 3.54 | −2.97 −1.79 −0.71 | 0.06 |
| F46 | 3.57 | 2.89 1.40 1.56 | 0.02 |
| Al64 | 3.60 | −2.93 2.08 −0.15 | 0.04 |

VASP's levels round the last filled one were these, in eV.

```
 k-point     1 :       0.2300   -0.2720    0.2500
  band No.  band energies     occupation
    296       1.7495      2.00000
    297       1.8474      2.00000
    298       1.9179      2.00000
    299       2.0609      2.00000
    300       2.1232      2.00000
    301       2.2394      2.00000
    302       6.3207      0.00000
    303       6.4982      0.00000
    304       6.7326      0.00000
    305       7.0047      0.00000
    306       7.1772      0.00000
    307       7.2478      0.00000
```

The mean potential at the atoms differs from the perfect cell's so that −0.072 eV is added to each, and the perfect cell's highest filled level, 2.259 eV, is taken away. The shares are from VASP's projections on the atoms.

| Band | Level (eV) | Filling | Atoms spanned | Largest shares |
|---|---|---|---|---|
| 301 | −0.09 | 1.00 | 13.6 | N2 16%, N8 14%, N3 9% |
| 302 | 3.99 | 0.00 | 1.7 | Zr69 76% |
| 303 | 4.17 | 0.00 | 2.1 | Zr69 68%, Dy70 6%, Dy77 4% |
| 304 | 4.40 | 0.00 | 2.3 | Zr69 66%, Dy80 7%, N5 4% |

VASP's potentials at the atoms were these, in eV.

```
       1 -66.1386       2 -66.0957       3 -66.1184       4 -66.6879       5 -66.6205
       6 -65.9564       7 -66.1954       8 -66.0691       9 -66.7285      10 -66.1412
      11 -65.9835      12 -65.9839      13 -81.7393      14 -81.2649      15 -81.1828
      16 -80.7404      17 -82.1017      18 -81.6846      19 -80.8244      20 -81.8536
      21 -82.1016      22 -82.2020      23 -81.2162      24 -81.6720      25 -81.5388
      26 -81.6307      27 -81.4695      28 -81.8938      29 -81.4146      30 -81.5040
      31 -81.4226      32 -81.4040      33 -81.1892      34 -80.9370      35 -82.1303
      36 -82.0573      37 -81.7960      38 -81.1870      39 -81.1502      40 -80.7568
      41 -82.0185      42 -81.6990      43 -80.8016      44 -81.7753      45 -82.1751
      46 -82.0747      47 -81.1119      48 -81.6305      49 -81.6725      50 -81.6104
      51 -81.5424      52 -81.9339      53 -81.3934      54 -81.5592      55 -81.5481
      56 -81.4588      57 -80.8029      58 -80.9013      59 -82.1280      60 -81.9709
      61 -78.1291      62 -78.3514      63 -78.4826      64 -78.6574      65 -78.3190
      66 -78.1318      67 -78.8487      68 -78.6455      69 -86.0616      70 -38.0853
      71 -39.3126      72 -39.5049      73 -39.4639      74 -39.4465      75 -38.6760
      76 -38.5727      77 -39.3582      78 -39.2835      79 -37.9739      80 -38.0922
      81 -39.3850      82 -39.4654      83 -39.4282      84 -39.4868      85 -38.5798
      86 -38.4977      87 -39.3148      88 -39.3036
```

The point-charge model gives +0.186 eV for the images. Beyond 4.52 Å the 57 far atoms' potentials differ from the model's by −0.073 V, with a scatter of 0.060 V. So E_corr = 0.186 − (+1)(−0.073) = +0.259 eV.

E_defect − E_perfect = −1248.1921 − (−1253.6769) = 5.485 eV.

With the second sampling of k the same atoms gave this.

```
   1 F= -.12481365E+04 E0= -.12481365E+04  d E =-.415057E-16
```

There the difference is −1248.1365 − (−1253.6186) = 5.482 eV. The error bar is √(0.003² + 0.060² + 0.001²), which is rounded to 0.06 eV.

Against the pure elements, with E_F = 0, E_f = 5.485 + (0.259) + (−31.730) − (−22.533) + (+1)(1.661) = −1.79 ± 0.06 eV. It becomes −1.79 + (−4.03) − (−4.67) = −1.15 eV when F-rich and −1.79 + (−0.94) − (−1.17) = −1.56 eV when F-poor.

##### Charge 0

VASP printed this energy after each step of the relaxation, in eV, and then these last iterations.

```
   1 F= -.12416655E+04 E0= -.12416655E+04  d E =-.588775E-34  mag=     1.0000
   1 F= -.12419216E+04 E0= -.12419216E+04  d E =-.124192E+04  mag=     1.0000
   2 F= -.12420417E+04 E0= -.12420417E+04  d E =-.124204E+04  mag=     1.0000
   3 F= -.12420491E+04 E0= -.12420491E+04  d E =-.124205E+04  mag=     1.0000
   4 F= -.12420542E+04 E0= -.12420542E+04  d E =-.124205E+04  mag=     1.0000
   5 F= -.12416972E+04 E0= -.12416972E+04  d E =-.124170E+04  mag=     1.0000
   6 F= -.12420533E+04 E0= -.12420533E+04  d E =-.124205E+04  mag=     1.0000
   7 F= -.12420510E+04 E0= -.12420510E+04  d E =-.124205E+04  mag=     1.0000
   8 F= -.12420558E+04 E0= -.12420558E+04  d E =-.124206E+04  mag=     1.0000
   9 F= -.12418699E+04 E0= -.12418699E+04  d E =-.124187E+04  mag=     1.0000
  10 F= -.12420566E+04 E0= -.12420566E+04  d E =-.124206E+04  mag=     1.0000
  11 F= -.12420516E+04 E0= -.12420516E+04  d E =-.124205E+04  mag=     1.0000
  12 F= -.12420563E+04 E0= -.12420563E+04  d E =-.124206E+04  mag=     1.0000
   1 F= -.12420566E+04 E0= -.12420566E+04  d E =-.687888E-15  mag=     1.0000

       N       E                     dE             d eps       ncg     rms          rms(c)
DAV:   1    -0.124205661676E+04   -0.12421E+04   -0.66939E-06   644   0.394E-03    0.531E-03
DAV:   2    -0.124205661672E+04    0.34859E-07   -0.14993E-06   644   0.300E-03    0.346E-03
DAV:   3    -0.124205661677E+04   -0.49527E-07   -0.62692E-07   644   0.146E-03
   1 F= -.12420566E+04 E0= -.12420566E+04  d E =-.687888E-15  mag=     1.0000

  free  energy   TOTEN  =     -1242.05661677 eV
  energy  without entropy=    -1242.05661677  energy(sigma->0) =    -1242.05661677
```

It has 1 electron more than the nominal charges would give. It started from PET-OMat's structure, with the bonds round one or two ions bent to hold the extra charge, slightly shaken. In 14 steps F fell by 0.39 eV, E0 ended at −1242.0566 eV, and the largest force ended at 0.052 eV/Å. The cell's moment is 1.00 μB. The relaxation and the second sampling of k took 33 min of wall time on 16 CPU cores.

Its atoms are N 1 to 12, F 13 to 60, Al 61 to 68, Zr 69 and Dy 70 to 88. These are the relaxed atoms nearest to the defect, and any others that moved far or hold much spin, with the moments that VASP found in their spheres.

| Atom | From the defect (Å) | Offset x, y, z (Å) | Moved (Å) | Moment (μB) |
|---|---|---|---|---|
| Zr69 (the defect's) | 0.00 | 0.00 0.00 0.00 | 0.09 | 0.64 |
| N5 | 2.13 | 0.06 −1.67 −1.33 | 0.07 | −0.01 |
| F33 | 2.23 | 1.19 −1.01 1.59 | 0.09 | 0.01 |
| N9 | 2.25 | 1.49 1.35 −1.00 | 0.04 | 0.00 |
| N4 | 2.27 | −1.44 1.40 −1.06 | 0.04 | 0.00 |
| F49 | 2.28 | −1.45 −0.67 1.62 | 0.07 | 0.00 |
| F55 | 2.45 | −0.16 1.55 1.89 | 0.08 | 0.00 |
| Al67 | 2.83 | 0.07 2.14 −1.86 | 0.00 | 0.01 |
| Al62 | 3.26 | 1.53 −2.71 −0.96 | 0.03 | 0.00 |
| Al65 | 3.27 | −1.44 −2.72 −1.10 | 0.03 | 0.00 |
| N12 | 3.49 | −2.93 −1.76 −0.73 | 0.05 | 0.01 |
| N6 | 3.56 | 3.04 −1.71 −0.73 | 0.01 | 0.00 |
| F46 | 3.60 | 2.93 1.43 1.53 | 0.02 | 0.00 |
| Al64 | 3.61 | −2.89 2.14 −0.20 | 0.02 | 0.00 |

VASP's levels round the last filled one were these, in eV.

```
 spin component 1
 k-point     1 :       0.2300   -0.2720    0.2500
  band No.  band energies     occupation
    297       1.9416      1.00000
    298       1.9955      1.00000
    299       2.1505      1.00000
    300       2.1885      1.00000
    301       2.3084      1.00000
    302       5.9845      1.00000
    303       6.7913      0.00000
    304       6.9321      0.00000
    305       7.0548      0.00000
    306       7.1642      0.00000
    307       7.2382      0.00000
    308       7.2451      0.00000
 spin component 2
 k-point     1 :       0.2300   -0.2720    0.2500
  band No.  band energies     occupation
    296       1.8393      1.00000
    297       1.9454      1.00000
    298       2.0064      1.00000
    299       2.1573      1.00000
    300       2.1915      1.00000
    301       2.3142      1.00000
    302       6.8741      0.00000
    303       7.0260      0.00000
    304       7.1454      0.00000
    305       7.1933      0.00000
    306       7.2453      0.00000
    307       7.2538      0.00000
```

The mean potential at the atoms differs from the perfect cell's so that −0.076 eV is added to each, and the perfect cell's highest filled level, 2.259 eV, is taken away. The shares are from VASP's projections on the atoms.

| Spin | Band | Level (eV) | Filling | Atoms spanned | Largest shares |
|---|---|---|---|---|---|
| up | 302 | 3.65 | 1.00 | 1.6 | Zr69 79%, Dy70 3% |
| up | 303 | 4.46 | 0.00 | 3.2 | Zr69 54%, Dy77 8%, Dy75 6% |
| down | 301 | −0.02 | 1.00 | 16.8 | N8 13%, N2 11%, N7 7% |
| down | 302 | 4.54 | 0.00 | 21 | Dy87 13%, Dy77 8%, Zr69 8% |

E_defect − E_perfect = −1242.0566 − (−1253.6769) = 11.620 eV.

With the second sampling of k the same atoms gave this.

```
   1 F= -.12419965E+04 E0= -.12419965E+04  d E =-.259001E-19  mag=     1.0000
```

There the difference is −1241.9965 − (−1253.6186) = 11.622 eV. The error bar is √(0.002² + 0.006²), which is rounded to 0.01 eV.

Against the pure elements, with E_F = 0, E_f = 11.620 + (−31.730) − (−22.533) = 2.42 ± 0.01 eV. It becomes 2.42 + (−4.03) − (−4.67) = 3.07 eV when F-rich and 2.42 + (−0.94) − (−1.17) = 2.66 eV when F-poor.

##### Charge −1

VASP printed this energy after each step of the relaxation, in eV, and then these last iterations.

```
   1 F= -.12349949E+04 E0= -.12349949E+04  d E =-.624391E-15
   1 F= -.12350594E+04 E0= -.12350594E+04  d E =-.123506E+04
   2 F= -.12350905E+04 E0= -.12350905E+04  d E =-.123509E+04
   3 F= -.12351076E+04 E0= -.12351076E+04  d E =-.123511E+04
   4 F= -.12351148E+04 E0= -.12351148E+04  d E =-.123511E+04
   5 F= -.12351203E+04 E0= -.12351203E+04  d E =-.123512E+04
   6 F= -.12351230E+04 E0= -.12351230E+04  d E =-.123512E+04
   7 F= -.12351266E+04 E0= -.12351266E+04  d E =-.123513E+04
   8 F= -.12351484E+04 E0= -.12351484E+04  d E =-.123515E+04
   9 F= -.12350593E+04 E0= -.12350593E+04  d E =-.123506E+04
  10 F= -.12351754E+04 E0= -.12351754E+04  d E =-.123518E+04
  11 F= -.12352188E+04 E0= -.12352188E+04  d E =-.123522E+04
  12 F= -.12352695E+04 E0= -.12352695E+04  d E =-.123527E+04
  13 F= -.12353425E+04 E0= -.12353425E+04  d E =-.123534E+04
  14 F= -.12354625E+04 E0= -.12354625E+04  d E =-.123546E+04
  15 F= -.12355633E+04 E0= -.12355633E+04  d E =-.123556E+04
  16 F= -.12356052E+04 E0= -.12356052E+04  d E =-.123561E+04
  17 F= -.12355985E+04 E0= -.12355985E+04  d E =-.123560E+04
  18 F= -.12356669E+04 E0= -.12356669E+04  d E =-.123567E+04
  19 F= -.12356917E+04 E0= -.12356917E+04  d E =-.123569E+04
  20 F= -.12357348E+04 E0= -.12357348E+04  d E =-.123573E+04
  21 F= -.12357630E+04 E0= -.12357630E+04  d E =-.123576E+04
  22 F= -.12358035E+04 E0= -.12358035E+04  d E =-.123580E+04
  23 F= -.12358382E+04 E0= -.12358382E+04  d E =-.123584E+04
  24 F= -.12358766E+04 E0= -.12358766E+04  d E =-.123588E+04
  25 F= -.12359220E+04 E0= -.12359220E+04  d E =-.123592E+04
  26 F= -.12359431E+04 E0= -.12359431E+04  d E =-.123594E+04
  27 F= -.12359662E+04 E0= -.12359662E+04  d E =-.123597E+04
  28 F= -.12359887E+04 E0= -.12359887E+04  d E =-.123599E+04
  29 F= -.12360012E+04 E0= -.12360012E+04  d E =-.123600E+04
  30 F= -.12360125E+04 E0= -.12360125E+04  d E =-.123601E+04
  31 F= -.12360194E+04 E0= -.12360194E+04  d E =-.123602E+04
  32 F= -.12360249E+04 E0= -.12360249E+04  d E =-.123602E+04
  33 F= -.12360353E+04 E0= -.12360353E+04  d E =-.123604E+04
  34 F= -.12360439E+04 E0= -.12360439E+04  d E =-.123604E+04
  35 F= -.12360580E+04 E0= -.12360580E+04  d E =-.123606E+04
  36 F= -.12360883E+04 E0= -.12360883E+04  d E =-.123609E+04
  37 F= -.12361085E+04 E0= -.12361085E+04  d E =-.123611E+04
  38 F= -.12361400E+04 E0= -.12361400E+04  d E =-.123614E+04
  39 F= -.12362096E+04 E0= -.12362096E+04  d E =-.123621E+04
  40 F= -.12362108E+04 E0= -.12362108E+04  d E =-.123621E+04
  41 F= -.12361424E+04 E0= -.12361424E+04  d E =-.123614E+04
  42 F= -.12362827E+04 E0= -.12362827E+04  d E =-.123628E+04
  43 F= -.12362985E+04 E0= -.12362985E+04  d E =-.123630E+04
  44 F= -.12363200E+04 E0= -.12363200E+04  d E =-.123632E+04
  45 F= -.12363555E+04 E0= -.12363555E+04  d E =-.123636E+04
  46 F= -.12364006E+04 E0= -.12364006E+04  d E =-.123640E+04
  47 F= -.12364296E+04 E0= -.12364296E+04  d E =-.123643E+04
  48 F= -.12364570E+04 E0= -.12364570E+04  d E =-.123646E+04
  49 F= -.12364642E+04 E0= -.12364642E+04  d E =-.123646E+04
  50 F= -.12364758E+04 E0= -.12364758E+04  d E =-.123648E+04
  51 F= -.12364855E+04 E0= -.12364855E+04  d E =-.123649E+04
  52 F= -.12364915E+04 E0= -.12364915E+04  d E =-.123649E+04
  53 F= -.12364976E+04 E0= -.12364976E+04  d E =-.123650E+04
  54 F= -.12365011E+04 E0= -.12365011E+04  d E =-.123650E+04
  55 F= -.12365033E+04 E0= -.12365033E+04  d E =-.123650E+04
   1 F= -.12365050E+04 E0= -.12365050E+04  d E =-.767926E-39

       N       E                     dE             d eps       ncg     rms          rms(c)
...
DAV:   2    -0.123659130775E+04    0.10147E+00   -0.76881E-01   656   0.219E+00    0.157E+00
DAV:   3    -0.123651046623E+04    0.80842E-01   -0.96079E-02   656   0.124E+00    0.616E-01
DAV:   4    -0.123650443150E+04    0.60347E-02   -0.10414E-01   680   0.939E-01    0.268E-01
DAV:   5    -0.123650549110E+04   -0.10596E-02   -0.18763E-02   720   0.334E-01    0.257E-01
DAV:   6    -0.123650507719E+04    0.41391E-03   -0.29552E-03   672   0.145E-01    0.159E-01
DAV:   7    -0.123650497180E+04    0.10540E-03   -0.14380E-03   584   0.116E-01
   1 F= -.12365050E+04 E0= -.12365050E+04  d E =-.767926E-39

  free  energy   TOTEN  =     -1236.50497180 eV
  energy  without entropy=    -1236.50497180  energy(sigma->0) =    -1236.50497180
```

It has 2 electrons more than the nominal charges would give. It started from the neutral state's atoms. In 57 steps F fell by 1.51 eV, E0 ended at −1236.5050 eV, and the largest force ended at 0.052 eV/Å. Its electrons are even in number, and this run had no unpaired spins. The relaxation and the second sampling of k took 56 min of wall time on 16 CPU cores.

Its atoms are N 1 to 12, F 13 to 60, Al 61 to 68, Zr 69 and Dy 70 to 88. These are the relaxed atoms nearest to the defect, and any others that moved far.

| Atom | From the defect (Å) | Offset x, y, z (Å) | Moved (Å) |
|---|---|---|---|
| Zr69 (the defect's) | 0.00 | 0.00 0.00 0.00 | 0.14 |
| N9 | 2.07 | 1.31 1.18 −1.10 | 0.19 |
| N5 | 2.15 | −0.12 −1.71 −1.29 | 0.11 |
| F33 | 2.16 | 0.90 −1.26 1.51 | 0.31 |
| N4 | 2.17 | −1.52 1.19 −1.00 | 0.20 |
| F55 | 2.30 | −0.35 1.37 1.82 | 0.22 |
| F49 | 2.38 | −1.64 −0.83 1.52 | 0.19 |
| Al67 | 2.80 | −0.11 2.01 −1.95 | 0.11 |
| Al62 | 3.23 | 1.37 −2.75 −1.00 | 0.03 |
| Al68 | 3.41 | 2.89 1.81 0.01 | 0.38 |
| Al65 | 3.43 | −1.59 −2.83 −1.10 | 0.05 |
| N6 | 3.47 | 2.89 −1.76 −0.79 | 0.05 |
| Al64 | 3.64 | −2.99 2.05 −0.23 | 0.08 |
| F22 | 3.67 | −3.00 1.48 1.50 | 0.20 |
| F37 | 4.26 | 1.62 1.41 3.68 | 0.34 |
| F57 | 4.70 | −4.41 −0.63 1.49 | 0.64 |
| F52 | 5.04 | −0.59 4.12 2.83 | 0.45 |
| F46 | 5.72 | 3.48 3.12 3.30 | 2.60 |
| F48 | 6.01 | 1.95 5.01 2.69 | 1.53 |
| F47 | 7.39 | 5.34 2.14 4.65 | 0.47 |

VASP's levels round the last filled one were these, in eV.

```
 k-point     1 :       0.2300   -0.2720    0.2500
  band No.  band energies     occupation
    297       1.8678      2.00000
    298       1.9093      2.00000
    299       2.0618      2.00000
    300       2.1502      2.00000
    301       2.4351      2.00000
    302       4.5157      2.00000
    303       6.3110      0.00000
    304       6.3796      0.00000
    305       6.7864      0.00000
    306       6.9237      0.00000
    307       7.0166      0.00000
    308       7.0706      0.00000
```

The mean potential at the atoms differs from the perfect cell's so that −0.083 eV is added to each, and the perfect cell's highest filled level, 2.259 eV, is taken away. The shares are from VASP's projections on the atoms.

| Band | Level (eV) | Filling | Atoms spanned | Largest shares |
|---|---|---|---|---|
| 302 | 2.17 | 1.00 | 8.5 | Dy71 22%, Dy88 18%, Al68 15% |
| 303 | 3.97 | 0.00 | 1.9 | Zr69 72%, Dy70 4%, Dy75 3% |
| 304 | 4.04 | 0.00 | 1.9 | Zr69 73%, Dy77 4% |

VASP's potentials at the atoms were these, in eV.

```
       1 -66.2685       2 -66.0582       3 -66.2073       4 -66.6705       5 -66.5662
       6 -66.1040       7 -66.3594       8 -65.7230       9 -66.6051      10 -66.0466
      11 -66.0363      12 -65.8598      13 -81.6346      14 -81.2566      15 -81.4505
      16 -81.0724      17 -82.1922      18 -81.9581      19 -80.7483      20 -81.9594
      21 -82.3572      22 -82.1389      23 -81.0892      24 -81.6202      25 -81.3874
      26 -81.8139      27 -81.6501      28 -81.9232      29 -81.5398      30 -81.4022
      31 -81.3959      32 -81.6546      33 -81.1670      34 -81.0977      35 -82.3690
      36 -82.0516      37 -81.6159      38 -80.7457      39 -81.5022      40 -81.0025
      41 -81.9448      42 -81.8948      43 -80.6933      44 -81.8738      45 -82.4521
      46 -81.3132      47 -81.4420      48 -80.1404      49 -81.1684      50 -81.6964
      51 -81.7453      52 -81.7488      53 -81.1933      54 -81.5657      55 -81.2216
      56 -81.6408      57 -80.4012      58 -81.1398      59 -82.3242      60 -81.8816
      61 -78.2708      62 -78.4065      63 -78.6022      64 -78.6678      65 -78.3357
      66 -78.0791      67 -78.8859      68 -77.8394      69 -86.1052      70 -38.1347
      71 -39.1675      72 -39.5811      73 -39.6595      74 -39.6287      75 -38.8554
      76 -38.6582      77 -39.5574      78 -39.1699      79 -38.0427      80 -38.0039
      81 -39.3968      82 -39.3617      83 -39.6041      84 -39.5907      85 -38.7312
      86 -38.3630      87 -39.5968      88 -38.4286
```

F48, 6.0 Å away, lies 1.7 V from the far atoms' median. So the alignment leaves out F46, F48 and F57.

The point-charge model gives +0.186 eV for the images. Beyond 4.52 Å the 54 remaining far atoms' potentials differ from the model's by −0.120 V, with a scatter of 0.192 V. So E_corr = 0.186 − (−1)(−0.120) = +0.065 eV.

E_defect − E_perfect = −1236.5050 − (−1253.6769) = 17.172 eV.

With the second sampling of k the same atoms gave this.

```
   1 F= -.12364498E+04 E0= -.12364498E+04  d E =-.435435E-57
```

There the difference is −1236.4498 − (−1253.6186) = 17.169 eV. The error bar is √(0.003² + 0.192² + 0.001²), which is rounded to 0.19 eV.

Against the pure elements, with E_F = 0, E_f = 17.172 + (0.065) + (−31.730) − (−22.533) + (−1)(1.661) = 6.38 ± 0.19 eV. It becomes 6.38 + (−4.03) − (−4.67) = 7.02 eV when F-rich and 6.38 + (−0.94) − (−1.17) = 6.61 eV when F-poor.

##### Charge −1, another start, with two parallel spins

VASP printed this energy after each step of the relaxation, in eV, and then these last iterations.

```
   1 F= -.12351960E+04 E0= -.12351960E+04  d E =-.680307E-06  mag=     2.0000
   1 F= -.12353341E+04 E0= -.12353341E+04  d E =-.123533E+04  mag=     2.0000
   2 F= -.12354147E+04 E0= -.12354147E+04  d E =-.123541E+04  mag=     2.0000
   3 F= -.12354547E+04 E0= -.12354547E+04  d E =-.123545E+04  mag=     2.0000
   4 F= -.12354662E+04 E0= -.12354662E+04  d E =-.123547E+04  mag=     2.0000
   5 F= -.12354724E+04 E0= -.12354724E+04  d E =-.123547E+04  mag=     2.0000
   6 F= -.12348418E+04 E0= -.12348418E+04  d E =-.123484E+04  mag=     2.0000
   7 F= -.12354693E+04 E0= -.12354693E+04  d E =-.123547E+04  mag=     2.0000
   8 F= -.12354634E+04 E0= -.12354634E+04  d E =-.123546E+04  mag=     2.0000
   9 F= -.12354720E+04 E0= -.12354720E+04  d E =-.123547E+04  mag=     2.0000
  10 F= -.12348732E+04 E0= -.12348732E+04  d E =-.123487E+04  mag=     2.0000
  11 F= -.12354751E+04 E0= -.12354751E+04  d E =-.123548E+04  mag=     2.0000
  12 F= -.12354730E+04 E0= -.12354730E+04  d E =-.123547E+04  mag=     2.0000
   1 F= -.12354733E+04 E0= -.12354733E+04  d E =-.552828E-19  mag=     2.0000

       N       E                     dE             d eps       ncg     rms          rms(c)
DAV:   1    -0.123547334719E+04   -0.12355E+04   -0.24074E-05   680   0.101E-02    0.115E-02
DAV:   2    -0.123547334807E+04   -0.88830E-06   -0.59261E-06   656   0.570E-03    0.776E-03
DAV:   3    -0.123547334841E+04   -0.33287E-06   -0.28575E-06   656   0.307E-03
   1 F= -.12354733E+04 E0= -.12354733E+04  d E =-.552828E-19  mag=     2.0000

  free  energy   TOTEN  =     -1235.47334841 eV
  energy  without entropy=    -1235.47334841  energy(sigma->0) =    -1235.47334841
```

It has 2 electrons more than the nominal charges would give. It started from the neutral state's atoms. In 14 steps F fell by 0.28 eV, E0 ended at −1235.4733 eV, and the largest force ended at 0.157 eV/Å. The cell's moment was held at 2.00 μB. The relaxation and the second sampling of k took 36 min of wall time on 16 CPU cores.

Its atoms are N 1 to 12, F 13 to 60, Al 61 to 68, Zr 69 and Dy 70 to 88. These are the relaxed atoms nearest to the defect, and any others that moved far or hold much spin, with the moments that VASP found in their spheres.

| Atom | From the defect (Å) | Offset x, y, z (Å) | Moved (Å) | Moment (μB) |
|---|---|---|---|---|
| Zr69 (the defect's) | 0.00 | 0.00 0.00 0.00 | 0.07 | 1.07 |
| N5 | 2.28 | 0.06 −1.76 −1.45 | 0.05 | 0.00 |
| F33 | 2.29 | 1.16 −1.16 1.60 | 0.10 | 0.01 |
| N9 | 2.31 | 1.49 1.39 −1.09 | 0.08 | 0.00 |
| F49 | 2.32 | −1.46 −0.79 1.63 | 0.05 | 0.00 |
| N4 | 2.37 | −1.47 1.43 −1.18 | 0.13 | 0.00 |
| F55 | 2.46 | −0.28 1.54 1.90 | 0.09 | 0.01 |
| Al67 | 2.86 | 0.06 2.12 −1.92 | 0.06 | 0.01 |
| Al62 | 3.31 | 1.51 −2.77 −1.01 | 0.04 | 0.01 |
| Al65 | 3.33 | −1.43 −2.78 −1.16 | 0.04 | 0.00 |
| N12 | 3.53 | −2.92 −1.82 −0.77 | 0.02 | 0.01 |
| F46 | 3.57 | 2.96 1.37 1.47 | 0.07 | 0.00 |
| Al64 | 3.60 | −2.91 2.09 −0.27 | 0.03 | 0.00 |
| Dy70 | 3.61 | −2.88 −0.05 −2.18 | 0.09 | 0.04 |

VASP's levels round the last filled one were these, in eV.

```
 spin component 1
 k-point     1 :       0.2300   -0.2720    0.2500
  band No.  band energies     occupation
    298       2.0491      1.00000
    299       2.2220      1.00000
    300       2.2832      1.00000
    301       2.3813      1.00000
    302       6.2520      1.00000
    303       6.3661      1.00000
    304       6.9449      0.00000
    305       7.0709      0.00000
    306       7.1279      0.00000
    307       7.1776      0.00000
    308       7.2105      0.00000
    309       7.2273      0.00000
 spin component 2
 k-point     1 :       0.2300   -0.2720    0.2500
  band No.  band energies     occupation
    296       1.9243      1.00000
    297       2.0522      1.00000
    298       2.0727      1.00000
    299       2.2383      1.00000
    300       2.3109      1.00000
    301       2.4021      1.00000
    302       6.8830      0.00000
    303       7.1342      0.00000
    304       7.1668      0.00000
    305       7.1947      0.00000
    306       7.2177      0.00000
    307       7.2492      0.00000
```

The mean potential at the atoms differs from the perfect cell's so that −0.078 eV is added to each, and the perfect cell's highest filled level, 2.259 eV, is taken away. The shares are from VASP's projections on the atoms.

| Spin | Band | Level (eV) | Filling | Atoms spanned | Largest shares |
|---|---|---|---|---|---|
| up | 302 | 3.91 | 1.00 | 2 | Zr69 69%, Dy70 6%, Dy88 4% |
| up | 303 | 4.03 | 1.00 | 1.9 | Zr69 72%, Dy80 6%, Dy77 3% |
| up | 304 | 4.61 | 0.00 | 14.2 | Dy87 19%, Zr69 11%, Dy77 10% |
| down | 301 | 0.06 | 1.00 | 17.6 | N8 11%, N7 9%, N2 9% |
| down | 302 | 4.55 | 0.00 | 18.2 | Dy87 16%, Dy77 10%, Dy88 6% |

VASP's potentials at the atoms were these, in eV.

```
       1 -66.0782       2 -66.0237       3 -66.0119       4 -65.9230       5 -66.0045
       6 -65.8674       7 -65.9945       8 -66.0377       9 -65.8995      10 -66.0448
      11 -65.9297      12 -65.8679      13 -81.9629      14 -81.4111      15 -81.4520
      16 -80.9804      17 -82.1094      18 -81.7883      19 -81.0379      20 -81.9396
      21 -82.2245      22 -82.1056      23 -81.3357      24 -81.7854      25 -81.6142
      26 -81.5557      27 -81.7732      28 -82.1146      29 -81.5856      30 -81.6808
      31 -81.5507      32 -81.4292      33 -80.5181      34 -80.7678      35 -82.0341
      36 -82.0997      37 -81.9628      38 -81.4610      39 -81.4244      40 -80.9824
      41 -82.1364      42 -81.7571      43 -81.0251      44 -81.9354      45 -82.1299
      46 -82.1153      47 -81.4108      48 -81.6546      49 -81.3730      50 -81.6596
      51 -81.6826      52 -82.0021      53 -81.5943      54 -81.7044      55 -81.5123
      56 -81.4189      57 -80.8468      58 -80.8890      59 -82.1643      60 -82.0202
      61 -78.0696      62 -78.1369      63 -78.4401      64 -78.3213      65 -78.1391
      66 -78.0983      67 -78.1303      68 -78.3562      69 -83.4136      70 -37.8346
      71 -39.5494      72 -39.7058      73 -39.6654      74 -39.6124      75 -38.4773
      76 -38.4495      77 -39.2413      78 -39.3736      79 -37.9209      80 -37.7676
      81 -39.5001      82 -39.7136      83 -39.6808      84 -39.5655      85 -38.5130
      86 -38.4768      87 -39.3705      88 -39.2991
```

The point-charge model gives +0.186 eV for the images. Beyond 4.52 Å the 57 far atoms' potentials differ from the model's by −0.108 V, with a scatter of 0.058 V. So E_corr = 0.186 − (−1)(−0.108) = +0.078 eV.

E_defect − E_perfect = −1235.4733 − (−1253.6769) = 18.204 eV.

With the second sampling of k the same atoms gave this.

```
   1 F= -.12354130E+04 E0= -.12354130E+04  d E =-.368304E-11  mag=     2.0000
```

There the difference is −1235.4130 − (−1253.6186) = 18.206 eV. The error bar is √(0.002² + 0.058² + 0.008²), which is rounded to 0.06 eV.

Against the pure elements, with E_F = 0, E_f = 18.204 + (0.078) + (−31.730) − (−22.533) + (−1)(1.661) = 7.42 ± 0.06 eV. It becomes 7.42 + (−4.03) − (−4.67) = 8.07 eV when F-rich and 7.42 + (−0.94) − (−1.17) = 7.66 eV when F-poor. The first start shown for this charge has a formation energy lower by 1.045 eV, and that one counts.

##### Its transition levels

Its lowest states cross where E_F = (6.38 − (−1.79))/2 = 4.09 eV, from +1 to −1.

#### The H interstitial, from void 7

##### Charge +1

VASP printed this energy after each step of the relaxation, in eV, and then these last iterations.

```
   1 F= -.12607393E+04 E0= -.12607393E+04  d E =-.671644E-24
   1 F= -.12608329E+04 E0= -.12608329E+04  d E =-.126083E+04
   2 F= -.12608729E+04 E0= -.12608729E+04  d E =-.126087E+04
   3 F= -.12608796E+04 E0= -.12608796E+04  d E =-.126088E+04
   4 F= -.12608846E+04 E0= -.12608846E+04  d E =-.126088E+04
   5 F= -.12608889E+04 E0= -.12608889E+04  d E =-.126089E+04
   6 F= -.12608904E+04 E0= -.12608904E+04  d E =-.126089E+04
   7 F= -.12608930E+04 E0= -.12608930E+04  d E =-.126089E+04
   8 F= -.12608944E+04 E0= -.12608944E+04  d E =-.126089E+04
   9 F= -.12608947E+04 E0= -.12608947E+04  d E =-.126089E+04
   1 F= -.12608950E+04 E0= -.12608950E+04  d E =-.598553E-31
   1 F= -.12607391E+04 E0= -.12607391E+04  d E =-.275052E-35
   1 F= -.12608952E+04 E0= -.12608952E+04  d E =-.317304E-30
   1 F= -.12608667E+04 E0= -.12608667E+04  d E =-.304861E-35
   1 F= -.12608953E+04 E0= -.12608953E+04  d E =-.466420E-30

       N       E                     dE             d eps       ncg     rms          rms(c)
...
DAV:   7    -0.126090207856E+04    0.34671E-02   -0.90670E-02   656   0.877E-01    0.633E-01
DAV:   8    -0.126089520364E+04    0.68749E-02   -0.32059E-02   744   0.102E+00    0.256E-01
DAV:   9    -0.126089784384E+04   -0.26402E-02   -0.37485E-02   720   0.493E-01    0.407E-01
DAV:  10    -0.126089623040E+04    0.16134E-02   -0.50498E-03   648   0.230E-01    0.273E-01
DAV:  11    -0.126089531535E+04    0.91505E-03   -0.40251E-03   624   0.178E-01    0.131E-01
DAV:  12    -0.126089526972E+04    0.45635E-04   -0.93077E-04   568   0.127E-01
   1 F= -.12608953E+04 E0= -.12608953E+04  d E =-.466420E-30

  free  energy   TOTEN  =     -1260.89526972 eV
  energy  without entropy=    -1260.89526972  energy(sigma->0) =    -1260.89526972
```

At this charge every ion could keep its nominal one. It started from PET-OMat's structure, slightly shaken. In 15 steps F fell by 0.16 eV, E0 ended at −1260.8953 eV, and the largest force ended at 0.029 eV/Å. Its electrons are even in number, and this run had no unpaired spins. The relaxation and the second sampling of k took 22 min of wall time on 16 CPU cores.

Its atoms are H 1, N 2 to 13, F 14 to 61, Al 62 to 69 and Dy 70 to 89. These are the relaxed atoms nearest to the defect, and any others that moved far.

| Atom | From the defect (Å) | Offset x, y, z (Å) | Moved (Å) |
|---|---|---|---|
| H1 (the defect's) | 0.00 | 0.00 0.00 0.00 |  |
| N5 | 1.04 | 0.37 −0.68 0.69 | 0.16 |
| Al65 | 2.07 | −1.14 −0.08 1.72 | 0.17 |
| Al68 | 2.08 | 2.07 −0.04 −0.11 | 0.15 |
| F36 | 2.30 | −1.19 1.85 −0.68 | 0.05 |
| N8 | 2.42 | 1.65 1.62 −0.74 | 0.05 |
| Dy71 | 2.57 | −1.18 −2.25 −0.38 | 0.15 |
| F33 | 2.57 | −1.23 −0.58 −2.19 | 0.06 |
| F46 | 2.65 | 1.81 −0.77 −1.77 | 0.01 |
| Dy78 | 2.72 | 0.31 1.02 −2.50 | 0.14 |
| N4 | 2.82 | −2.55 −0.85 0.83 | 0.03 |
| N3 | 3.15 | −1.35 1.62 2.34 | 0.08 |
| Al63 | 3.20 | −1.35 2.76 0.89 | 0.04 |
| Al62 | 3.29 | 1.62 2.77 0.69 | 0.03 |

VASP's levels round the last filled one were these, in eV.

```
 k-point     1 :       0.2300   -0.2720    0.2500
  band No.  band energies     occupation
    295       1.7552      2.00000
    296       1.7998      2.00000
    297       1.8588      2.00000
    298       1.9995      2.00000
    299       2.0990      2.00000
    300       2.2079      2.00000
    301       6.7471      0.00000
    302       6.9020      0.00000
    303       7.0876      0.00000
    304       7.1691      0.00000
    305       7.2029      0.00000
    306       7.2448      0.00000
```

The mean potential at the atoms differs from the perfect cell's so that 0.000 eV is added to each, and the perfect cell's highest filled level, 2.259 eV, is taken away. The shares are from VASP's projections on the atoms.

| Band | Level (eV) | Filling | Atoms spanned | Largest shares |
|---|---|---|---|---|
| 300 | −0.05 | 1.00 | 13.2 | N2 17%, N9 13%, N11 10% |
| 301 | 4.49 | 0.00 | 15.2 | Dy78 20%, Dy70 10%, Dy88 6% |

VASP's potentials at the atoms were these, in eV.

```
       1 -39.0903       2 -66.0907       3 -66.2051       4 -66.2333       5 -67.8509
       6 -66.0818       7 -66.0477       8 -66.3122       9 -66.0893      10 -66.3198
      11 -66.1038      12 -66.1136      13 -66.1244      14 -81.9580      15 -81.3007
      16 -81.2814      17 -80.8806      18 -82.1395      19 -81.7017      20 -80.8859
      21 -82.0363      22 -82.1367      23 -82.4119      24 -81.3744      25 -81.7653
      26 -81.6248      27 -81.9295      28 -81.5194      29 -82.0661      30 -81.4027
      31 -81.4892      32 -81.4600      33 -81.4543      34 -81.1214      35 -80.9463
      36 -82.0531      37 -81.9740      38 -81.8521      39 -81.2994      40 -81.2440
      41 -80.8487      42 -82.1169      43 -81.9075      44 -80.9164      45 -81.9182
      46 -82.3232      47 -82.1120      48 -81.2314      49 -81.7438      50 -81.6819
      51 -81.6107      52 -81.5890      53 -82.0824      54 -81.5513      55 -81.5664
      56 -81.6055      57 -81.5248      58 -80.8538      59 -80.9121      60 -82.1434
      61 -82.0481      62 -78.2809      63 -78.2620      64 -78.4603      65 -78.9445
      66 -78.2072      67 -78.2400      68 -79.0396      69 -78.4866      70 -38.4586
      71 -38.3273      72 -39.4016      73 -39.5618      74 -39.4924      75 -39.5217
      76 -38.5310      77 -38.5909      78 -39.5118      79 -39.4586      80 -37.9849
      81 -38.0292      82 -39.4523      83 -39.5161      84 -39.5086      85 -39.4917
      86 -38.6293      87 -38.4963      88 -39.2984      89 -39.3125
```

The point-charge model gives +0.186 eV for the images. Beyond 4.52 Å the 60 far atoms' potentials differ from the model's by −0.008 V, with a scatter of 0.060 V. So E_corr = 0.186 − (+1)(−0.008) = +0.194 eV.

E_defect − E_perfect = −1260.8953 − (−1253.6769) = −7.218 eV.

With the second sampling of k the same atoms gave this.

```
   1 F= -.12608410E+04 E0= -.12608410E+04  d E =-.935226E-31
```

There the difference is −1260.8410 − (−1253.6186) = −7.222 eV. The error bar is √(0.004² + 0.060² + 0.002²), which is rounded to 0.06 eV.

Against the pure elements, with E_F = 0, E_f = −7.218 + (0.194) − (−3.410) + (+1)(1.661) = −1.95 ± 0.06 eV. It becomes −1.95 − (−0.54) = −1.41 eV when F-rich and −1.95 − (−0.77) = −1.18 eV when F-poor.

##### Charge 0

VASP printed this energy after each step of the relaxation, in eV, and then these last iterations.

```
   1 F= -.12540415E+04 E0= -.12540415E+04  d E =-.568109E-12  mag=     1.0000
   1 F= -.12546955E+04 E0= -.12546955E+04  d E =-.125470E+04  mag=     1.0000
   2 F= -.12548418E+04 E0= -.12548418E+04  d E =-.125484E+04  mag=     1.0000
   3 F= -.12549314E+04 E0= -.12549314E+04  d E =-.125493E+04  mag=     1.0000
   4 F= -.12549605E+04 E0= -.12549605E+04  d E =-.125496E+04  mag=     1.0000
   5 F= -.12549788E+04 E0= -.12549788E+04  d E =-.125498E+04  mag=     1.0000
   6 F= -.12549866E+04 E0= -.12549866E+04  d E =-.125499E+04  mag=     1.0000
   7 F= -.12549649E+04 E0= -.12549649E+04  d E =-.125496E+04  mag=     1.0000
   8 F= -.12549951E+04 E0= -.12549951E+04  d E =-.125500E+04  mag=     1.0000
   9 F= -.12549874E+04 E0= -.12549874E+04  d E =-.125499E+04  mag=     1.0000
  10 F= -.12549993E+04 E0= -.12549993E+04  d E =-.125500E+04  mag=     1.0000
  11 F= -.12550018E+04 E0= -.12550018E+04  d E =-.125500E+04  mag=     1.0000
  12 F= -.12548467E+04 E0= -.12548467E+04  d E =-.125485E+04  mag=     1.0000
  13 F= -.12550053E+04 E0= -.12550053E+04  d E =-.125501E+04  mag=     1.0000
  14 F= -.12550071E+04 E0= -.12550071E+04  d E =-.125501E+04  mag=     1.0000
  15 F= -.12550132E+04 E0= -.12550132E+04  d E =-.125501E+04  mag=     1.0000
  16 F= -.12548949E+04 E0= -.12548949E+04  d E =-.125489E+04  mag=     1.0000
  17 F= -.12550173E+04 E0= -.12550173E+04  d E =-.125502E+04  mag=     1.0000
  18 F= -.12550177E+04 E0= -.12550177E+04  d E =-.125502E+04  mag=     1.0000
  19 F= -.12548641E+04 E0= -.12548641E+04  d E =-.125486E+04  mag=     1.0000
  20 F= -.12550172E+04 E0= -.12550172E+04  d E =-.125502E+04  mag=     1.0000
   1 F= -.12550192E+04 E0= -.12550192E+04  d E =-.114129E-17  mag=     1.0000

       N       E                     dE             d eps       ncg     rms          rms(c)
DAV:   1    -0.125501918098E+04   -0.12550E+04   -0.63684E-05   752   0.228E-02    0.126E-02
DAV:   2    -0.125501918156E+04   -0.58357E-06   -0.99006E-06   704   0.108E-02    0.654E-03
DAV:   3    -0.125501918176E+04   -0.19947E-06   -0.33018E-06   680   0.547E-03
   1 F= -.12550192E+04 E0= -.12550192E+04  d E =-.114129E-17  mag=     1.0000

  free  energy   TOTEN  =     -1255.01918176 eV
  energy  without entropy=    -1255.01918176  energy(sigma->0) =    -1255.01918176
```

It has 1 electron more than the nominal charges would give. It started from PET-OMat's structure, with the bonds round one or two ions bent to hold the extra charge, slightly shaken. In 22 steps F fell by 0.98 eV, E0 ended at −1255.0192 eV, and the largest force ended at 0.079 eV/Å. The cell's moment is 1.00 μB. The relaxation and the second sampling of k took 57 min of wall time on 16 CPU cores.

Its atoms are H 1, N 2 to 13, F 14 to 61, Al 62 to 69 and Dy 70 to 89. These are the relaxed atoms nearest to the defect, and any others that moved far or hold much spin, with the moments that VASP found in their spheres.

| Atom | From the defect (Å) | Offset x, y, z (Å) | Moved (Å) | Moment (μB) |
|---|---|---|---|---|
| H1 (the defect's) | 0.00 | 0.00 0.00 0.00 |  | 0.13 |
| N5 | 1.56 | 0.45 −0.53 1.39 | 0.15 | 0.30 |
| Al68 | 2.05 | 1.98 0.23 0.50 | 0.05 | 0.00 |
| Dy78 | 2.16 | 0.26 1.16 −1.80 | 0.13 | 0.20 |
| Dy71 | 2.22 | −1.11 −1.92 0.12 | 0.06 | 0.02 |
| F46 | 2.35 | 1.94 −0.50 −1.22 | 0.15 | 0.01 |
| F33 | 2.39 | −1.50 −0.31 −1.84 | 0.24 | 0.02 |
| Al65 | 2.45 | −1.08 0.21 2.19 | 0.09 | 0.00 |
| F36 | 2.51 | −1.19 2.20 −0.19 | 0.04 | 0.00 |
| N8 | 2.53 | 1.66 1.90 −0.16 | 0.04 | 0.00 |
| N4 | 2.91 | −2.53 −0.55 1.32 | 0.02 | 0.00 |
| F59 | 3.21 | 0.20 −2.87 −1.43 | 0.07 | 0.00 |
| F21 | 3.54 | 0.76 −0.33 −3.44 | 0.20 | 0.00 |
| Al63 | 3.62 | −1.35 3.06 1.40 | 0.03 | 0.00 |

VASP's levels round the last filled one were these, in eV.

```
 spin component 1
 k-point     1 :       0.2300   -0.2720    0.2500
  band No.  band energies     occupation
    296       1.8523      1.00000
    297       1.8930      1.00000
    298       2.0589      1.00000
    299       2.0835      1.00000
    300       2.2025      1.00000
    301       3.4812      1.00000
    302       6.8427      0.00000
    303       7.0752      0.00000
    304       7.1360      0.00000
    305       7.1525      0.00000
    306       7.1917      0.00000
    307       7.2346      0.00000
 spin component 2
 k-point     1 :       0.2300   -0.2720    0.2500
  band No.  band energies     occupation
    295       1.7751      1.00000
    296       1.8695      1.00000
    297       1.9159      1.00000
    298       2.0829      1.00000
    299       2.0921      1.00000
    300       2.2273      1.00000
    301       5.2853      0.00000
    302       6.8665      0.00000
    303       7.0917      0.00000
    304       7.1439      0.00000
    305       7.1678      0.00000
    306       7.1989      0.00000
```

The mean potential at the atoms differs from the perfect cell's so that −0.006 eV is added to each, and the perfect cell's highest filled level, 2.259 eV, is taken away. The shares are from VASP's projections on the atoms.

| Spin | Band | Level (eV) | Filling | Atoms spanned | Largest shares |
|---|---|---|---|---|---|
| up | 301 | 1.22 | 1.00 | 5 | N5 32%, Dy78 24%, H1 16% |
| up | 302 | 4.58 | 0.00 | 17.4 | Dy78 17%, Dy86 7%, Dy88 6% |
| down | 300 | −0.04 | 1.00 | 18.1 | N8 12%, N9 10%, N2 9% |
| down | 301 | 3.02 | 0.00 | 5 | Dy78 30%, N5 26%, Dy70 14% |

E_defect − E_perfect = −1255.0192 − (−1253.6769) = −1.342 eV.

With the second sampling of k the same atoms gave this.

```
   1 F= -.12549618E+04 E0= -.12549618E+04  d E =-.805339E-19  mag=     1.0000
```

There the difference is −1254.9618 − (−1253.6186) = −1.343 eV. The error bar is √(0.001² + 0.004²), which is rounded to 0.01 eV.

Against the pure elements, with E_F = 0, E_f = −1.342 − (−3.410) = 2.07 ± 0.01 eV. It becomes 2.07 − (−0.54) = 2.61 eV when F-rich and 2.07 − (−0.77) = 2.84 eV when F-poor.

##### Charge −1

VASP printed this energy after each step of the relaxation, in eV, and then these last iterations.

```
   1 F= -.12472436E+04 E0= -.12472436E+04  d E =-.284210E-11
   1 F= -.12474821E+04 E0= -.12474821E+04  d E =-.124748E+04
   2 F= -.12476385E+04 E0= -.12476385E+04  d E =-.124764E+04
   3 F= -.12479763E+04 E0= -.12479763E+04  d E =-.124798E+04
   4 F= -.12481068E+04 E0= -.12481068E+04  d E =-.124811E+04
   5 F= -.12488894E+04 E0= -.12488894E+04  d E =-.124889E+04
   6 F= -.12498624E+04 E0= -.12498624E+04  d E =-.124986E+04
   7 F= -.12505359E+04 E0= -.12505359E+04  d E =-.125054E+04
   8 F= -.12510688E+04 E0= -.12510688E+04  d E =-.125107E+04
   9 F= -.12512170E+04 E0= -.12512170E+04  d E =-.125122E+04
  10 F= -.12513989E+04 E0= -.12513989E+04  d E =-.125140E+04
  11 F= -.12514895E+04 E0= -.12514895E+04  d E =-.125149E+04
  12 F= -.12515395E+04 E0= -.12515395E+04  d E =-.125154E+04
  13 F= -.12515677E+04 E0= -.12515677E+04  d E =-.125157E+04
  14 F= -.12515866E+04 E0= -.12515866E+04  d E =-.125159E+04
  15 F= -.12516065E+04 E0= -.12516065E+04  d E =-.125161E+04
  16 F= -.12516212E+04 E0= -.12516212E+04  d E =-.125162E+04
  17 F= -.12516377E+04 E0= -.12516377E+04  d E =-.125164E+04
  18 F= -.12516397E+04 E0= -.12516397E+04  d E =-.125164E+04
  19 F= -.12516783E+04 E0= -.12516783E+04  d E =-.125168E+04
  20 F= -.12517052E+04 E0= -.12517052E+04  d E =-.125171E+04
  21 F= -.12517603E+04 E0= -.12517603E+04  d E =-.125176E+04
  22 F= -.12517976E+04 E0= -.12517976E+04  d E =-.125180E+04
  23 F= -.12518321E+04 E0= -.12518321E+04  d E =-.125183E+04
  24 F= -.12518852E+04 E0= -.12518852E+04  d E =-.125189E+04
  25 F= -.12518944E+04 E0= -.12518944E+04  d E =-.125189E+04
  26 F= -.12519301E+04 E0= -.12519301E+04  d E =-.125193E+04
  27 F= -.12519513E+04 E0= -.12519513E+04  d E =-.125195E+04
  28 F= -.12519742E+04 E0= -.12519742E+04  d E =-.125197E+04
  29 F= -.12519914E+04 E0= -.12519914E+04  d E =-.125199E+04
  30 F= -.12520034E+04 E0= -.12520034E+04  d E =-.125200E+04
  31 F= -.12520257E+04 E0= -.12520257E+04  d E =-.125203E+04
  32 F= -.12520416E+04 E0= -.12520416E+04  d E =-.125204E+04
  33 F= -.12520754E+04 E0= -.12520754E+04  d E =-.125208E+04
  34 F= -.12519944E+04 E0= -.12519944E+04  d E =-.125199E+04
  35 F= -.12521269E+04 E0= -.12521269E+04  d E =-.125213E+04
  36 F= -.12521581E+04 E0= -.12521581E+04  d E =-.125216E+04
  37 F= -.12521809E+04 E0= -.12521809E+04  d E =-.125218E+04
  38 F= -.12522056E+04 E0= -.12522056E+04  d E =-.125221E+04
  39 F= -.12522207E+04 E0= -.12522207E+04  d E =-.125222E+04
  40 F= -.12522521E+04 E0= -.12522521E+04  d E =-.125225E+04
  41 F= -.12522931E+04 E0= -.12522931E+04  d E =-.125229E+04
  42 F= -.12523130E+04 E0= -.12523130E+04  d E =-.125231E+04
  43 F= -.12523310E+04 E0= -.12523310E+04  d E =-.125233E+04
  44 F= -.12523444E+04 E0= -.12523444E+04  d E =-.125234E+04
  45 F= -.12523523E+04 E0= -.12523523E+04  d E =-.125235E+04
  46 F= -.12523597E+04 E0= -.12523597E+04  d E =-.125236E+04
  47 F= -.12523632E+04 E0= -.12523632E+04  d E =-.125236E+04
  48 F= -.12523668E+04 E0= -.12523668E+04  d E =-.125237E+04
  49 F= -.12523655E+04 E0= -.12523655E+04  d E =-.125237E+04
  50 F= -.12523700E+04 E0= -.12523700E+04  d E =-.125237E+04
   1 F= -.12523705E+04 E0= -.12523705E+04  d E =-.388408E-34

       N       E                     dE             d eps       ncg     rms          rms(c)
...
DAV:   3    -0.125237453249E+04    0.48103E-01   -0.50532E-02   672   0.968E-01    0.485E-01
DAV:   4    -0.125237028772E+04    0.42448E-02   -0.67394E-02   696   0.780E-01    0.225E-01
DAV:   5    -0.125237111235E+04   -0.82463E-03   -0.13386E-02   704   0.277E-01    0.233E-01
DAV:   6    -0.125237074730E+04    0.36505E-03   -0.17053E-03   544   0.112E-01    0.153E-01
DAV:   7    -0.125237056636E+04    0.18094E-03   -0.21213E-03   576   0.147E-01    0.725E-02
DAV:   8    -0.125237049451E+04    0.71856E-04   -0.56513E-04   496   0.109E-01
   1 F= -.12523705E+04 E0= -.12523705E+04  d E =-.388408E-34

  free  energy   TOTEN  =     -1252.37049451 eV
  energy  without entropy=    -1252.37049451  energy(sigma->0) =    -1252.37049451
```

It has 2 electrons more than the nominal charges would give. It started from PET-OMat's structure, slightly shaken. In 52 steps F fell by 5.13 eV, E0 ended at −1252.3705 eV, and the largest force ended at 0.021 eV/Å. Its electrons are even in number, and this run had no unpaired spins. The relaxation and the second sampling of k took 58 min of wall time on 16 CPU cores.

Its atoms are H 1, N 2 to 13, F 14 to 61, Al 62 to 69 and Dy 70 to 89. These are the relaxed atoms nearest to the defect, and any others that moved far.

| Atom | From the defect (Å) | Offset x, y, z (Å) | Moved (Å) |
|---|---|---|---|
| H1 (the defect's) | 0.00 | 0.00 0.00 0.00 |  |
| Al68 | 1.76 | 0.16 0.68 1.62 | 0.06 |
| Dy85 | 2.36 | 1.19 −0.52 −1.97 | 0.15 |
| Dy78 | 2.38 | −1.43 1.77 −0.70 | 0.05 |
| F21 | 2.51 | −1.09 0.10 −2.26 | 0.28 |
| N8 | 2.58 | −0.08 2.37 1.02 | 0.06 |
| F51 | 2.61 | 1.61 −2.04 −0.28 | 0.05 |
| F46 | 2.71 | 0.73 1.83 −1.86 | 2.63 |
| N5 | 2.80 | −1.35 −0.06 2.46 | 0.04 |
| F59 | 2.88 | −1.59 −2.39 −0.25 | 0.05 |
| F57 | 2.91 | 2.85 0.25 −0.53 | 0.04 |
| N10 | 2.99 | 1.63 −0.04 2.50 | 0.02 |
| F33 | 3.13 | −3.09 0.14 −0.52 | 0.05 |
| Dy71 | 3.42 | −2.84 −1.38 1.31 | 0.04 |
| F43 | 4.01 | −0.82 3.72 −1.25 | 1.65 |
| F54 | 4.23 | 2.56 0.85 −3.25 | 0.33 |
| F18 | 4.56 | −3.29 2.79 −1.46 | 0.36 |
| F35 | 5.07 | 4.70 −1.89 −0.14 | 0.67 |

VASP's levels round the last filled one were these, in eV.

```
 k-point     1 :       0.2300   -0.2720    0.2500
  band No.  band energies     occupation
    296       1.8059      2.00000
    297       1.8793      2.00000
    298       1.9219      2.00000
    299       2.0837      2.00000
    300       2.1185      2.00000
    301       2.2986      2.00000
    302       6.8301      0.00000
    303       7.0193      0.00000
    304       7.0462      0.00000
    305       7.1195      0.00000
    306       7.1580      0.00000
    307       7.1667      0.00000
```

The mean potential at the atoms differs from the perfect cell's so that −0.021 eV is added to each, and the perfect cell's highest filled level, 2.259 eV, is taken away. The shares are from VASP's projections on the atoms.

| Band | Level (eV) | Filling | Atoms spanned | Largest shares |
|---|---|---|---|---|
| 301 | 0.02 | 1.00 | 10 | N8 26%, N5 9%, N12 7% |
| 302 | 4.55 | 0.00 | 13.9 | Dy79 20%, Dy89 11%, Dy82 8% |

VASP's potentials at the atoms were these, in eV.

```
       1 -33.9330       2 -66.1454       3 -66.2852       4 -66.2038       5 -66.1619
       6 -66.1218       7 -66.1372       8 -65.9973       9 -66.2356      10 -66.1759
      11 -66.2131      12 -65.9894      13 -66.1030      14 -81.9741      15 -81.4936
      16 -81.3615      17 -80.8971      18 -81.9116      19 -81.6995      20 -81.0626
      21 -81.8273      22 -82.1160      23 -82.3858      24 -81.5162      25 -81.9815
      26 -81.7922      27 -81.5303      28 -81.6659      29 -82.1011      30 -81.3303
      31 -81.7767      32 -81.6449      33 -81.1436      34 -81.0604      35 -80.5956
      36 -82.1440      37 -82.2521      38 -81.9957      39 -81.5773      40 -81.0548
      41 -80.9681      42 -82.0348      43 -80.4060      44 -81.1965      45 -81.8633
      46 -81.5153      47 -82.3267      48 -81.3311      49 -81.9107      50 -81.8087
      51 -81.7062      52 -81.4704      53 -82.1373      54 -81.7745      55 -81.7096
      56 -81.7877      57 -81.5661      58 -81.0224      59 -80.9540      60 -82.0679
      61 -82.3530      62 -78.2389      63 -78.3441      64 -78.5630      65 -78.6072
      66 -78.2747      67 -78.2650      68 -78.2046      69 -78.5993      70 -38.0182
      71 -38.1002      72 -39.6022      73 -39.7194      74 -39.6819      75 -39.5529
      76 -38.6486      77 -38.7294      78 -38.8859      79 -39.6480      80 -38.0646
      81 -38.0957      82 -39.6458      83 -39.6962      84 -39.5148      85 -39.5264
      86 -38.5396      87 -38.6693      88 -39.3057      89 -39.5129
```

The point-charge model gives +0.186 eV for the images. Beyond 4.52 Å the 60 far atoms' potentials differ from the model's by −0.028 V, with a scatter of 0.096 V. So E_corr = 0.186 − (−1)(−0.028) = +0.158 eV.

E_defect − E_perfect = −1252.3705 − (−1253.6769) = 1.306 eV.

With the second sampling of k the same atoms gave this.

```
   1 F= -.12523156E+04 E0= -.12523156E+04  d E =-.676359E-22
```

There the difference is −1252.3156 − (−1253.6186) = 1.303 eV. The error bar is √(0.003² + 0.096² + 0.001²), which is rounded to 0.10 eV.

Against the pure elements, with E_F = 0, E_f = 1.306 + (0.158) − (−3.410) + (−1)(1.661) = 3.21 ± 0.10 eV. It becomes 3.21 − (−0.54) = 3.75 eV when F-rich and 3.21 − (−0.77) = 3.98 eV when F-poor.

##### Its transition levels

Its lowest states cross where E_F = (3.21 − (−1.95))/2 = 2.58 eV, from +1 to −1.

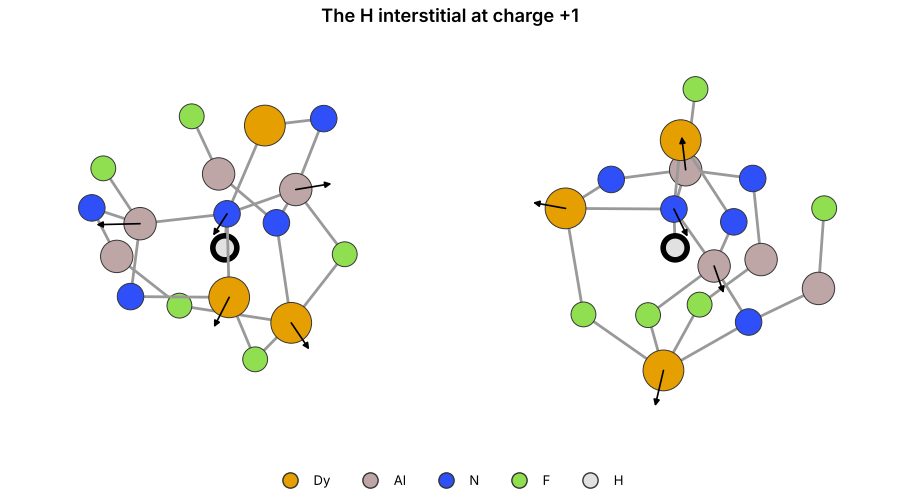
The relaxed atoms within 3.7 Å of the H interstitial at charge +1, in two views. The defect's own atom has a thick black ring. An arrow starts at an atom's new place and shows the move that brought it there, 6 times enlarged, where that is over 0.1 Å.

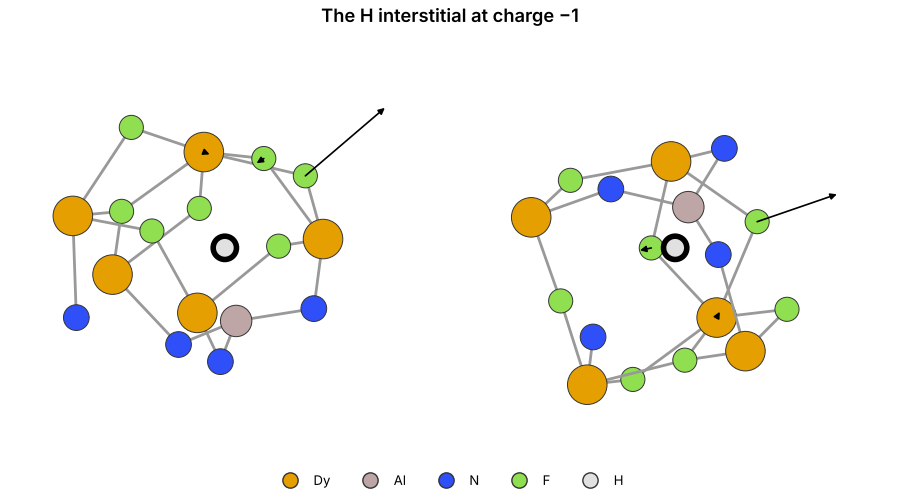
The relaxed atoms within 3.8 Å of the H interstitial at charge −1, in two views. The defect's own atom has a thick black ring. An arrow starts at an atom's new place and shows the move that brought it there, at true scale, where that is over 0.1 Å.

### All the dopants' energies

| Dopant | Charge | F-rich (eV) | F-poor (eV) | Error bar (eV) |
|---|---|---|---|---|
| Ge-on-Al substitute | +1 | −1.91 | 0.50 | 0.06 |
| Ge-on-Al substitute | 0 | 1.70 | 4.11 | 0.01 |
| Ge-on-Al substitute | −1 | 3.66 | 6.07 | 0.15 |
| Cd-on-Dy substitute | 0 | 3.09 | 6.19 | 0.01 |
| Cd-on-Dy substitute | −1 | 3.87 | 6.97 | 0.06 |
| O-on-N substitute | +1 | −1.61 | −2.65 | 0.05 |
| O-on-N substitute | 0 | 2.56 | 1.53 | 0.01 |
| O-on-N substitute | −1 | 7.03 | 6.00 | 0.19 |
| O-on-F substitute | 0 | 1.68 | 2.72 | 0.01 |
| O-on-F substitute | −1 | 2.62 | 3.65 | 0.04 |
| Mg-on-Al substitute | +1 | 1.50 | 2.53 | 0.09 |
| Mg-on-Al substitute | 0 | 2.16 | 3.19 | 0.02 |
| Mg-on-Al substitute | −1 | 3.20 | 4.23 | 0.06 |
| Zr-on-Dy substitute | +1 | −1.15 | −1.56 | 0.06 |
| Zr-on-Dy substitute | 0 | 3.07 | 2.66 | 0.01 |
| Zr-on-Dy substitute | −1 | 7.02 | 6.61 | 0.19 |
| H interstitial | +1 | −1.41 | −1.18 | 0.06 |
| H interstitial | 0 | 2.61 | 2.84 | 0.01 |
| H interstitial | −1 | 3.75 | 3.98 | 0.10 |

These are for a Fermi level at the valence band's top. A value that stays negative at the crystal's own Fermi level means that the dopant would alloy with it, or form a compound that wasn't counted.

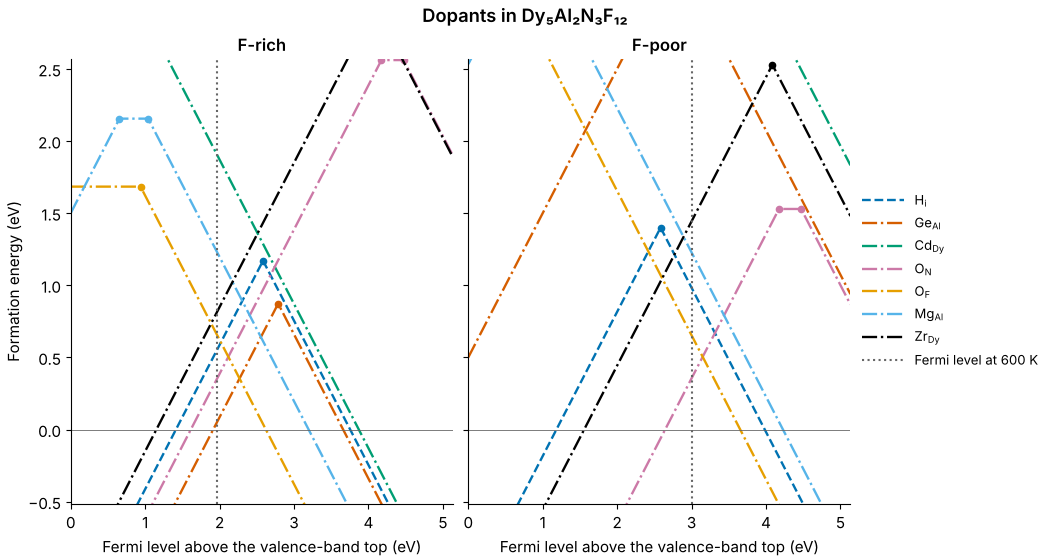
Each dopant's formation energy against the Fermi level, in the lowest of the charge states that gave an energy, under F-rich and F-poor conditions. A line's slope is the charge, and a dot is a transition level. Each dopant is as rich as its element and the binaries that were calculated allow, and its subscript is the site that it takes, or i between the sites. The dotted line is the Fermi level at which the undoped crystal is neutral at 600 K. Lines above 2.6 eV or below −0.5 eV are cut off.

| Dopant | Transition levels (eV above the valence band's top) |
|---|---|
| Ge-on-Al substitute | (+1/−1) at 2.79 ± 0.08 |
| Cd-on-Dy substitute | (0/−1) at 0.78 ± 0.06; at 0 the hole is mainly on a host N |
| O-on-N substitute | (+1/0) at 4.17 ± 0.05; (0/−1) at 4.47 ± 0.19; at 0 the electron is mainly on a host Dy |
| O-on-F substitute | (0/−1) at 0.94 ± 0.04; at 0 the hole is mainly on a host N |
| Mg-on-Al substitute | (+1/0) at 0.65 ± 0.09; (0/−1) at 1.04 ± 0.06; at +1 a hole is mainly on a host N |
| Zr-on-Dy substitute | (+1/−1) at 4.09 ± 0.10 |
| H interstitial | (+1/−1) at 2.58 ± 0.06 |

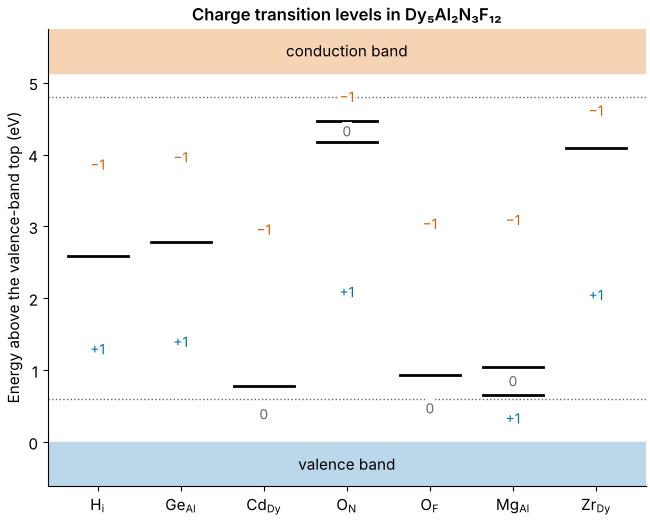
Each dopant's transition levels in the gap, as black bars, with the charge that it takes for a Fermi level between them. Only some charges were tried, so a level can be missing, most of all for a dear defect. One without a bar keeps one of those charges across the gap, and a range too narrow for a label has none. The band edges are HSE06's, and the dotted lines are those of r²SCAN+rVV10.

### What doping would give

For each dopant the neutrality of the crystal was solved again, with 1.0×10¹⁸ of its atoms per cm³ put in whether or not they would dissolve. The native defects reach equilibrium with them at 600 K, and all are then frozen and cooled to 300 K. Where native defects are cheap they take up a dopant's charge, and the carriers stay near the undoped crystal's, which has under 1 holes and under 1 electrons per cm³ when F-rich and under 1 holes and under 1 electrons per cm³ when F-poor. Electrons are taken to trap themselves, by 0.51 ± 0.07 eV with HSE06's edge, and those that have aren't counted as free.

| Dopant | Condition | Fermi level at 600 K (eV) | Commonest native defect (cm⁻³) | Fermi level at 300 K (eV) | Free holes (cm⁻³) | Free electrons (cm⁻³) | Self-trapped carriers (cm⁻³) | The sought free carrier, middle 68% of 150 draws from the error bars |
|---|---|---|---|---|---|---|---|---|
| Ge-on-Al substitute | F-rich | 2.19 | F interstitial, 1.0×10¹⁸ | 2.12 | under 1 | under 1 | under 1 | electrons, under 1 |
| Ge-on-Al substitute | F-poor | 2.82 | F vacancy, 5.1×10¹⁷ | 2.80 | under 1 | under 1 | under 1 | electrons, under 1 |
| Cd-on-Dy substitute | F-rich | 1.75 | F vacancy, 1.0×10¹⁸ | 1.26 | under 1 | under 1 | under 1 | holes, under 1 to 2.4×10⁰ |
| Cd-on-Dy substitute | F-poor | 2.78 | F vacancy, 1.0×10¹⁸ | 3.22 | under 1 | under 1 | under 1 | holes, under 1 |
| O-on-N substitute | F-rich | 2.19 | F interstitial, 1.0×10¹⁸ | 2.12 | under 1 | under 1 | under 1 | electrons, under 1 |
| O-on-N substitute | F-poor | 3.22 | F interstitial, 1.0×10¹⁸ | 3.46 | under 1 | under 1 | 3.8×10² | electrons, under 1 |
| O-on-F substitute | F-rich | 1.75 | F vacancy, 1.0×10¹⁸ | 1.34 | under 1 | under 1 | under 1 | holes, under 1 |
| O-on-F substitute | F-poor | 2.78 | F vacancy, 1.0×10¹⁸ | 3.22 | under 1 | under 1 | under 1 | holes, under 1 |
| Mg-on-Al substitute | F-rich | 1.75 | F vacancy, 1.0×10¹⁸ | 1.39 | under 1 | under 1 | under 1 | holes, under 1 |
| Mg-on-Al substitute | F-poor | 2.78 | F vacancy, 1.0×10¹⁸ | 3.22 | under 1 | under 1 | under 1 | holes, under 1 |
| Zr-on-Dy substitute | F-rich | 2.19 | F interstitial, 1.0×10¹⁸ | 2.12 | under 1 | under 1 | under 1 | electrons, under 1 |
| Zr-on-Dy substitute | F-poor | 3.22 | F interstitial, 1.0×10¹⁸ | 3.46 | under 1 | under 1 | 3.5×10² | electrons, under 1 |
| H interstitial | F-rich | 2.19 | F interstitial, 1.0×10¹⁸ | 2.39 | under 1 | under 1 | under 1 | electrons, under 1 |
| H interstitial | F-poor | 2.78 | F vacancy, 1.0×10¹⁸ | 2.68 | under 1 | under 1 | under 1 | electrons, under 1 |

### Limits

Each dopant was tried on one site, from one start for each charge, or from two spin states for a second carrier on an anion or in a d shell, and all of hydrogen's charges started from its neutral structure. One that would rather sit elsewhere, or pair with a native defect, could compensate itself, and that wasn't tested. The error bars leave out the cell's size and the functional.

## Optical transitions of the defects in polymorph S1 of Dy₅Al₂N₃F₁₂

Light moves an electron faster than the atoms can follow. So a defect absorbs at its level's distance from a band plus the energy by which its new charge then relaxes, and emits at that distance less the relaxation of its old one. Each of those relaxation energies needs one charge calculated with the atoms where the other charge had left them.

The supercell of 88 atoms, the settings of VASP's r²SCAN+rVV10, the formation energy and the crystal's chemical potentials are those of the native point defects. There the perfect cell's energy was −1253.6769 eV, and HSE06's band edges gave E_v = 1.661 eV and a gap of 5.13 eV.

In such a cell the atoms screen the old charge q′, and only the electrons screen the new one, q. A unit charge's images cost 0.6372 eV with the electronic permittivity (as DFT gave it for the dielectric response, with principal values of 2.88, 2.93 and 3.04) and 0.1859 eV with the static one, so the relaxed atoms hold a charge p = −q′(1 − 0.1859/0.6372). After Gake, Kumagai, Freysoldt and Oba, the correction is then the old charge's own, less 0.6372(q′ + p)², plus 0.6372(q + p)², less (q + p)C + (q − q′)C′. C is the constant by which the sudden change of potential at the far atoms differs from a point charge's, and C′ is the old charge's such constant, from its table. That point charge is put on the atom with the largest share of the orbital, if that is over a quarter, and otherwise on the defect. A transition's error bar has those two constants' scatter and the two states' change with k. Levels in the gap were taken with common defects first. The list needn't be complete, and some of its defects may be rare.

### The F interstitial (0/−1)

Among the native defects, the two relaxed states gave these values.

| State | E_defect − E_perfect (eV) | Far atoms' constant (V) | E_corr (eV) | E_f against the pure elements, at E_F = 0 (eV) |
|---|---|---|---|---|
| F interstitial at 0 | −5.693 | 0.000 | 0.000 | −2.84 |
| F interstitial at −1 | −3.272 | −0.045 | 0.141 | −1.94 |

At charge 0, with the atoms of charge −1, VASP ended with these iterations and levels, in eV.

```
       N       E                     dE             d eps       ncg     rms          rms(c)
DAV:   1    -0.125910669893E+04   -0.12591E+04   -0.81747E-04   704   0.578E-02    0.742E-02
DAV:   2    -0.125910670243E+04   -0.34982E-05   -0.13239E-04   704   0.371E-02    0.693E-02
DAV:   3    -0.125910670481E+04   -0.23807E-05   -0.49083E-05   704   0.178E-02
   1 F= -.12591067E+04 E0= -.12591067E+04  d E =-.263684E-08  mag=     1.0000

  free  energy   TOTEN  =     -1259.10670481 eV
  energy  without entropy=    -1259.10670481  energy(sigma->0) =    -1259.10670481

 spin component 1
 k-point     1 :       0.2300   -0.2720    0.2500
  band No.  band energies     occupation
    299       1.3459      1.00000
    300       1.3933      1.00000
    301       1.4687      1.00000
    302       1.5645      1.00000
    303       1.6622      1.00000
    304       1.7229      1.00000
    305       6.7741      0.00000
    306       6.9865      0.00000
    307       7.0372      0.00000
    308       7.1217      0.00000
    309       7.1931      0.00000
    310       7.2471      0.00000
 spin component 2
 k-point     1 :       0.2300   -0.2720    0.2500
  band No.  band energies     occupation
    298       1.4228      1.00000
    299       1.4672      1.00000
    300       1.5752      1.00000
    301       1.6559      1.00000
    302       1.8227      1.00000
    303       1.8479      1.00000
    304       2.0042      0.00000
    305       6.7848      0.00000
    306       6.9930      0.00000
    307       7.0421      0.00000
    308       7.1339      0.00000
    309       7.1944      0.00000
```

This single point took 4 min of wall time on 16 CPU cores. Its potentials at the atoms were these, and are compared with those of the old charge's relaxed cell. Its atoms are N 1 to 12, F 13 to 61, Al 62 to 69 and Dy 70 to 89.

```
       1 -66.6928       2 -66.6390       3 -66.5683       4 -66.6456       5 -66.4512
       6 -66.5188       7 -66.8905       8 -66.7006       9 -66.6536      10 -66.6188
      11 -66.4787      12 -66.4558      13 -81.6447      14 -81.1198      15 -80.9820
      16 -80.5230      17 -81.8174      18 -81.5073      19 -80.7020      20 -81.5317
      21 -82.1288      22 -82.3725      23 -81.1478      24 -81.7638      25 -81.7372
      26 -81.5068      27 -81.4016      28 -81.9061      29 -80.9659      30 -81.4660
      31 -81.5438      32 -81.0877      33 -81.0590      34 -80.6407      35 -82.3632
      36 -82.3948      37 -81.6971      38 -81.2073      39 -80.7215      40 -80.6071
      41 -81.8524      42 -81.3342      43 -80.8235      44 -81.5802      45 -82.1527
      46 -82.3159      47 -80.9669      48 -81.7183      49 -81.7635      50 -81.5845
      51 -81.2209      52 -81.9632      53 -81.4227      54 -81.4054      55 -81.6799
      56 -81.4971      57 -81.0148      58 -80.9392      59 -82.3167      60 -82.5367
      61 -80.4118      62 -78.6561      63 -78.6066      64 -78.8444      65 -78.8521
      66 -78.5667      67 -78.5886      68 -78.8370      69 -78.8909      70 -38.2753
      71 -38.3373      72 -39.3024      73 -39.3619      74 -39.2795      75 -39.2649
      76 -38.7305      77 -38.7699      78 -39.0855      79 -39.5864      80 -38.3262
      81 -38.3443      82 -39.3204      83 -39.3396      84 -39.1425      85 -39.2963
      86 -38.7470      87 -38.7248      88 -39.3458      89 -39.5235
```

Here p = 0.708, and C = 0.153 V with a scatter of 0.177 V, so the correction is 0.141 − 0.6372 × (−0.292)² + 0.6372 × (0.708)² − (0.708)(0.153) − (+1)(−0.045) = +0.343 eV. Charge 0 then relaxes by (−1259.1067 + (0.343)) − (−1259.3700 + (0.000)) = 0.61 eV. At these atoms the hole is spread widely enough to count as a band's, so the defect's own relaxation energy may be larger than this.

At charge −1, with the atoms of charge 0, VASP ended with these iterations and levels, in eV.

```
       N       E                     dE             d eps       ncg     rms          rms(c)
...
DAV:   2    -0.125644034122E+04    0.22308E-01   -0.24487E+00   712   0.377E+00    0.612E+00
DAV:   3    -0.125642289678E+04    0.17444E-01   -0.87554E-01   720   0.285E+00    0.365E+00
DAV:   4    -0.125641939556E+04    0.35012E-02   -0.28449E-01   688   0.130E+00    0.138E+00
DAV:   5    -0.125641347405E+04    0.59215E-02   -0.33578E-02   656   0.492E-01    0.388E-01
DAV:   6    -0.125641372985E+04   -0.25580E-03   -0.43353E-03   728   0.172E-01    0.224E-01
DAV:   7    -0.125641368179E+04    0.48066E-04   -0.92470E-04   568   0.934E-02
   1 F= -.12564137E+04 E0= -.12564137E+04  d E =-.645217E-11

  free  energy   TOTEN  =     -1256.41368179 eV
  energy  without entropy=    -1256.41368179  energy(sigma->0) =    -1256.41368179

 k-point     1 :       0.2300   -0.2720    0.2500
  band No.  band energies     occupation
    299       2.1707      2.00000
    300       2.2647      2.00000
    301       2.3544      2.00000
    302       2.4296      2.00000
    303       2.5195      2.00000
    304       3.3579      2.00000
    305       6.8528      0.00000
    306       6.9653      0.00000
    307       7.0132      0.00000
    308       7.0939      0.00000
    309       7.1512      0.00000
    310       7.1690      0.00000
```

This single point took 2 min of wall time on 16 CPU cores. Its potentials at the atoms were these, and are compared with those of the old charge's relaxed cell. Its atoms are N 1 to 12, F 13 to 61, Al 62 to 69 and Dy 70 to 89.

```
       1 -66.0238       2 -66.1425       3 -66.0222       4 -65.6767       5 -65.9629
       6 -65.7924       7 -64.8745       8 -66.0951       9 -65.8395      10 -66.0269
      11 -65.5353      12 -65.9274      13 -82.2190      14 -81.6980      15 -81.5551
      16 -81.1646      17 -81.9634      18 -81.7869      19 -81.2003      20 -81.9792
      21 -82.0650      22 -82.3851      23 -81.7845      24 -82.1739      25 -81.7259
      26 -81.4992      27 -81.7936      28 -82.2574      29 -81.5244      30 -81.9647
      31 -81.7322      32 -81.1034      33 -81.1287      34 -80.4345      35 -81.6557
      36 -82.2056      37 -82.2310      38 -81.7805      39 -81.3150      40 -81.1688
      41 -81.9523      42 -81.3914      43 -81.4166      44 -82.0573      45 -81.8444
      46 -82.3185      47 -81.5462      48 -82.0881      49 -81.8647      50 -81.5621
      51 -81.6738      52 -82.2722      53 -82.0011      54 -81.9144      55 -81.7873
      56 -81.4596      57 -81.0246      58 -80.8904      59 -81.6706      60 -82.0998
      61 -80.2394      62 -77.5079      63 -78.0959      64 -78.4250      65 -78.3555
      66 -78.1247      67 -77.9857      68 -77.6831      69 -78.4109      70 -37.8613
      71 -37.8956      72 -39.8067      73 -39.9234      74 -39.8605      75 -39.6646
      76 -38.5887      77 -38.6761      78 -38.6965      79 -39.6983      80 -37.9254
      81 -37.8876      82 -39.8103      83 -39.8602      84 -39.7723      85 -39.6760
      86 -38.1917      87 -38.6673      88 -39.2826      89 -39.5628
```

Here p = 0.000, and C = −0.063 V with a scatter of 0.094 V, so the correction is 0.000 − 0.6372 × (0.000)² + 0.6372 × (−1.000)² − (−1.000)(−0.063) − (−1)(0.000) = +0.574 eV. Charge −1 then relaxes by (−1256.4137 + (0.574)) − (−1256.9489 + (0.141)) = 0.97 eV.

The level is the difference of the two formation energies, −1.94 − (−2.84) = 0.90 eV above the valence band. A carrier spread out at the other charge's atoms, so the marked energies may be only bounds, with no band shape.

| The carrier comes from or goes to the | Zero-phonon line (eV) | Absorption (eV) | Emission (eV) | Width at 300 K (eV) |
|---|---|---|---|---|
| conduction band | 5.13 − 0.90 = 4.23 | 4.23 + 0.61 = 4.84 ± 0.15 or more | 4.23 − 0.97 = 3.27 ± 0.10 |  |
| valence band | 0.90 | 0.90 + 0.97 = 1.87 ± 0.10 | 0.90 − 0.61 = 0.29 ± 0.15 or less |  |

### The F vacancy (+1/0)

Among the native defects, the two relaxed states gave these values.

| State | E_defect − E_perfect (eV) | Far atoms' constant (V) | E_corr (eV) | E_f against the pure elements, at E_F = 0 (eV) |
|---|---|---|---|---|
| F vacancy at +1 | 4.229 | 0.073 | 0.113 | 3.15 |
| F vacancy at 0 | 9.666 | 0.000 | 0.000 | 6.81 |

At charge +1, with the atoms of charge 0, VASP ended with these iterations and levels, in eV.

```
       N       E                     dE             d eps       ncg     rms          rms(c)
...
DAV:   2    -0.124821745212E+04    0.11815E-01   -0.25206E+00   680   0.387E+00    0.608E+00
DAV:   3    -0.124819893005E+04    0.18522E-01   -0.10318E+00   696   0.314E+00    0.358E+00
DAV:   4    -0.124819010618E+04    0.88239E-02   -0.30776E-01   664   0.137E+00    0.151E+00
DAV:   5    -0.124818382131E+04    0.62849E-02   -0.45335E-02   688   0.570E-01    0.345E-01
DAV:   6    -0.124818390157E+04   -0.80259E-04   -0.41292E-03   672   0.171E-01    0.215E-01
DAV:   7    -0.124818378512E+04    0.11645E-03   -0.14857E-03   560   0.151E-01
   1 F= -.12481838E+04 E0= -.12481838E+04  d E =-.247894E-11

  free  energy   TOTEN  =     -1248.18378512 eV
  energy  without entropy=    -1248.18378512  energy(sigma->0) =    -1248.18378512

 k-point     1 :       0.2300   -0.2720    0.2500
  band No.  band energies     occupation
    291       2.0649      2.00000
    292       2.1844      2.00000
    293       2.2088      2.00000
    294       2.3758      2.00000
    295       2.4232      2.00000
    296       2.5229      2.00000
    297       3.8774      0.00000
    298       5.9164      0.00000
    299       6.4255      0.00000
    300       6.5786      0.00000
    301       6.7914      0.00000
    302       6.8962      0.00000
```

This single point took 2 min of wall time on 16 CPU cores. Its potentials at the atoms were these, and are compared with those of the old charge's relaxed cell. Its atoms are N 1 to 12, F 13 to 59, Al 60 to 67 and Dy 68 to 87.

```
       1 -65.9512       2 -65.9479       3 -65.8881       4 -65.8258       5 -65.7697
       6 -65.7509       7 -65.8842       8 -65.8822       9 -65.8007      10 -65.8370
      11 -65.8107      12 -65.7874      13 -82.2500      14 -81.6852      15 -82.0984
      16 -82.0147      17 -81.8784      18 -81.0062      19 -81.9516      20 -82.4265
      21 -82.0734      22 -81.4438      23 -82.0968      24 -81.4350      25 -81.8648
      26 -82.7090      27 -82.9187      28 -82.1459      29 -81.6431      30 -81.5227
      31 -81.6534      32 -80.7029      33 -80.8477      34 -81.9337      35 -82.1047
      36 -81.8853      37 -81.4306      38 -81.9258      39 -81.0115      40 -82.1767
      41 -81.7796      42 -81.1783      43 -83.4039      44 -82.0088      45 -81.9633
      46 -82.1591      47 -82.1439      48 -81.5896      49 -81.4592      50 -81.6079
      51 -81.9963      52 -81.7813      53 -82.0923      54 -81.3559      55 -81.4982
      56 -80.7233      57 -80.7315      58 -82.0019      59 -81.8584      60 -77.9330
      61 -77.9406      62 -78.2685      63 -78.2141      64 -77.9897      65 -77.9483
      66 -78.1721      67 -78.1642      68 -37.6701      69 -37.7695      70 -39.5671
      71 -39.7132      72 -39.7825      73 -40.9240      74 -38.3508      75 -38.3642
      76 -39.2243      77 -39.4769      78 -37.7109      79 -37.7038      80 -39.5917
      81 -39.8962      82 -41.3443      83 -39.5764      84 -38.4865      85 -38.5682
      86 -39.4328      87 -39.2207
```

Here p = 0.000, and C = 0.026 V with a scatter of 0.129 V, so the correction is 0.000 − 0.6372 × (0.000)² + 0.6372 × (1.000)² − (1.000)(0.026) − (+1)(0.000) = +0.611 eV. Charge +1 then relaxes by (−1248.1838 + (0.611)) − (−1249.4479 + (0.113)) = 1.76 eV.

At charge 0, with the atoms of charge +1, VASP ended with these iterations and levels, in eV.

```
       N       E                     dE             d eps       ncg     rms          rms(c)
DAV:   1    -0.124293878915E+04   -0.12429E+04   -0.54023E-03   720   0.872E-02    0.725E-02
DAV:   2    -0.124293881429E+04   -0.25139E-04   -0.50797E-04   720   0.500E-02    0.486E-02
DAV:   3    -0.124293882710E+04   -0.12809E-04   -0.10174E-04   720   0.242E-02
   1 F= -.12429388E+04 E0= -.12429388E+04  d E =-.382925E-11  mag=     1.0000

  free  energy   TOTEN  =     -1242.93882710 eV
  energy  without entropy=    -1242.93882710  energy(sigma->0) =    -1242.93882710

 spin component 1
 k-point     1 :       0.2300   -0.2720    0.2500
  band No.  band energies     occupation
    292       1.7989      1.00000
    293       1.8076      1.00000
    294       1.9884      1.00000
    295       2.0230      1.00000
    296       2.1359      1.00000
    297       6.5214      1.00000
    298       6.7427      0.00000
    299       6.9868      0.00000
    300       7.0140      0.00000
    301       7.0326      0.00000
    302       7.0846      0.00000
    303       7.1382      0.00000
 spin component 2
 k-point     1 :       0.2300   -0.2720    0.2500
  band No.  band energies     occupation
    291       1.6558      1.00000
    292       1.8035      1.00000
    293       1.8128      1.00000
    294       1.9933      1.00000
    295       2.0277      1.00000
    296       2.1405      1.00000
    297       6.6933      0.00000
    298       6.9957      0.00000
    299       7.0129      0.00000
    300       7.0458      0.00000
    301       7.1131      0.00000
    302       7.1531      0.00000
```

This single point took 10 min of wall time on 16 CPU cores. Its potentials at the atoms were these, and are compared with those of the old charge's relaxed cell. Its atoms are N 1 to 12, F 13 to 59, Al 60 to 67 and Dy 68 to 87.

```
       1 -66.2995       2 -66.2380       3 -66.2294       4 -66.2411       5 -66.1956
       6 -66.2109       7 -66.2855       8 -66.2196       9 -66.2591      10 -66.2495
      11 -66.1853      12 -66.1862      13 -81.8906      14 -81.3532      15 -81.3282
      16 -82.2061      17 -81.8301      18 -81.0227      19 -82.0957      20 -82.3661
      21 -82.3051      22 -81.4382      23 -81.6847      24 -81.7548      25 -81.8819
      26 -81.3956      27 -81.6326      28 -81.3911      29 -81.7315      30 -81.6097
      31 -81.7925      32 -81.0413      33 -80.9903      34 -82.2994      35 -82.4782
      36 -81.9938      37 -81.5164      38 -81.3728      39 -81.0842      40 -82.2089
      41 -81.9151      42 -81.0545      43 -81.6408      44 -82.4066      45 -82.2879
      46 -81.0796      47 -82.1266      48 -81.7656      49 -81.8645      50 -81.7960
      51 -82.2748      52 -81.7636      53 -81.6491      54 -81.7749      55 -81.6362
      56 -81.0229      57 -81.0185      58 -82.2990      59 -82.3602      60 -78.3862
      61 -78.3776      62 -78.6033      63 -78.6062      64 -78.4383      65 -78.3639
      66 -78.6276      67 -78.5901      68 -38.1164      69 -38.0801      70 -39.5647
      71 -39.7312      72 -39.6383      73 -39.2475      74 -38.6955      75 -38.6921
      76 -39.4221      77 -39.3246      78 -38.1047      79 -38.1435      80 -39.5700
      81 -39.6619      82 -39.2358      83 -39.6848      84 -38.6873      85 -38.7015
      86 -39.4283      87 -39.4868
```

Here p = −0.708, and C = −0.132 V with a scatter of 0.110 V, so the correction is 0.113 − 0.6372 × (0.292)² + 0.6372 × (−0.708)² − (−0.708)(−0.132) − (−1)(0.073) = +0.358 eV. Charge 0 then relaxes by (−1242.9388 + (0.358)) − (−1244.0105 + (0.000)) = 1.43 eV.

The level is the difference of the two formation energies, 6.81 − (3.15) = 3.66 eV above the valence band. Between the two relaxed structures the atoms move by ΔQ = √(Σ m Δr²) = 5.78 amu^½ Å, and the furthest by 0.44 Å. At charge 0 the electron is on a host Dy 2.2 Å away. ΔQ counts only the supercell's atoms, so the frequency takes the relaxation energies E′ before any correction, 1.264 eV at charge +1 and 1.072 eV at 0. Taking that one coordinate as harmonic, ħω = ħ√(2E′)/ΔQ is then 17.8 and 16.4 meV. The Huang–Rhys factors, the corrected energies over those, are 99.0 and 87.3. An emission band's width is √(8 ln 2) S_g ħω_g √(coth(ħω_e/2kT)/S_e), where g is the state that it ends in and e the one that it starts from.

| The carrier comes from or goes to the | Zero-phonon line (eV) | Absorption (eV) | Emission (eV) | Width at 300 K (eV) |
|---|---|---|---|---|
| conduction band | 5.13 − 3.66 = 1.47 | 1.47 + 1.76 = 3.23 ± 0.13 | 1.47 − 1.43 = 0.04 ± 0.11 | 0.59 |
| valence band | 3.66 | 3.66 + 1.43 = 5.09 ± 0.11 | 3.66 − 1.76 = 1.90 ± 0.13 | 0.80 |

### The F vacancy (0/−1)

Among the native defects, the two relaxed states gave these values.

| State | E_defect − E_perfect (eV) | Far atoms' constant (V) | E_corr (eV) | E_f against the pure elements, at E_F = 0 (eV) |
|---|---|---|---|---|
| F vacancy at 0 | 9.666 | 0.000 | 0.000 | 6.81 |
| F vacancy at −1 | 15.441 | 0.023 | 0.209 | 11.13 |

At charge 0, with the atoms of charge −1, VASP ended with these iterations and levels, in eV.

```
       N       E                     dE             d eps       ncg     rms          rms(c)
DAV:   1    -0.124312587042E+04   -0.12431E+04   -0.15275E-04   720   0.274E-02    0.235E-02
DAV:   2    -0.124312587174E+04   -0.13191E-05   -0.26364E-05   720   0.175E-02    0.233E-02
DAV:   3    -0.124312587219E+04   -0.45363E-06   -0.92070E-06   720   0.836E-03
   1 F= -.12431259E+04 E0= -.12431259E+04  d E =-.422634E-17  mag=     1.0000

  free  energy   TOTEN  =     -1243.12587219 eV
  energy  without entropy=    -1243.12587219  energy(sigma->0) =    -1243.12587219

 spin component 1
 k-point     1 :       0.2300   -0.2720    0.2500
  band No.  band energies     occupation
    292       2.0576      1.00000
    293       2.1110      1.00000
    294       2.2510      1.00000
    295       2.3229      1.00000
    296       2.4153      1.00000
    297       3.0508      1.00000
    298       5.8434      0.00000
    299       6.1066      0.00000
    300       6.5322      0.00000
    301       6.6021      0.00000
    302       6.8630      0.00000
    303       6.9850      0.00000
 spin component 2
 k-point     1 :       0.2300   -0.2720    0.2500
  band No.  band energies     occupation
    291       1.9552      1.00000
    292       2.0626      1.00000
    293       2.1116      1.00000
    294       2.2533      1.00000
    295       2.3239      1.00000
    296       2.4163      1.00000
    297       4.5523      0.00000
    298       6.1144      0.00000
    299       6.3719      0.00000
    300       6.6753      0.00000
    301       6.7490      0.00000
    302       7.0026      0.00000
```

This single point took 4 min of wall time on 16 CPU cores. Its potentials at the atoms were these, and are compared with those of the old charge's relaxed cell. Its atoms are N 1 to 12, F 13 to 59, Al 60 to 67 and Dy 68 to 87.

```
       1 -66.0195       2 -66.2178       3 -65.9848       4 -65.9158       5 -65.9037
       6 -65.9002       7 -65.9369       8 -66.0077       9 -65.9453      10 -65.9487
      11 -65.9126      12 -65.8720      13 -82.5190      14 -81.5272      15 -82.0218
      16 -81.9319      17 -81.8620      18 -81.0063      19 -81.8367      20 -82.1992
      21 -82.1702      22 -81.8100      23 -82.3569      24 -81.6044      25 -81.6317
      26 -82.4049      27 -83.0056      28 -81.7558      29 -81.9241      30 -81.6691
      31 -81.4640      32 -80.8523      33 -80.8704      34 -81.9609      35 -81.7890
      36 -81.9440      37 -81.3706      38 -81.6033      39 -81.0997      40 -82.0167
      41 -81.7767      42 -81.1785      43 -82.6401      44 -82.0082      45 -82.0613
      46 -82.1920      47 -81.7296      48 -81.6999      49 -81.4784      50 -81.5552
      51 -82.0654      52 -81.3529      53 -81.7877      54 -81.5748      55 -81.4904
      56 -80.8384      57 -80.7974      58 -82.0206      59 -82.0836      60 -78.0670
      61 -78.1590      62 -78.3807      63 -78.4037      64 -78.0554      65 -78.0672
      66 -78.2895      67 -78.3148      68 -37.8935      69 -37.7922      70 -39.6699
      71 -39.5893      72 -39.9629      73 -40.2097      74 -38.4038      75 -38.6672
      76 -39.2516      77 -40.0626      78 -37.9101      79 -37.8090      80 -39.7688
      81 -39.9586      82 -40.3881      83 -39.4513      84 -38.4654      85 -38.5702
      86 -39.4174      87 -39.1848
```

Here p = 0.708, and C = 0.061 V with a scatter of 0.132 V, so the correction is 0.209 − 0.6372 × (−0.292)² + 0.6372 × (0.708)² − (0.708)(0.061) − (+1)(0.023) = +0.408 eV. Charge 0 then relaxes by (−1243.1259 + (0.408)) − (−1244.0105 + (0.000)) = 1.29 eV.

At charge −1, with the atoms of charge 0, VASP ended with these iterations and levels, in eV.

```
       N       E                     dE             d eps       ncg     rms          rms(c)
...
DAV:   3    -0.123758425315E+04   -0.77682E-02   -0.60727E-01   712   0.187E+00    0.272E+00
DAV:   4    -0.123757544308E+04    0.88101E-02   -0.23981E-01   672   0.117E+00    0.774E-01
DAV:   5    -0.123757157633E+04    0.38667E-02   -0.20854E-02   656   0.364E-01    0.357E-01
DAV:   6    -0.123757146374E+04    0.11260E-03   -0.40261E-03   680   0.151E-01    0.154E-01
DAV:   7    -0.123757163777E+04   -0.17404E-03   -0.70926E-04   440   0.758E-02    0.581E-02
DAV:   8    -0.123757160596E+04    0.31818E-04   -0.13703E-04   360   0.420E-02
   1 F= -.12375716E+04 E0= -.12375716E+04  d E =-.126830E-31

  free  energy   TOTEN  =     -1237.57160596 eV
  energy  without entropy=    -1237.57160596  energy(sigma->0) =    -1237.57160596

 k-point     1 :       0.2300   -0.2720    0.2500
  band No.  band energies     occupation
    292       1.6771      2.00000
    293       1.7009      2.00000
    294       1.8853      2.00000
    295       1.9078      2.00000
    296       2.0362      2.00000
    297       6.3386      2.00000
    298       6.6867      0.00000
    299       6.9387      0.00000
    300       6.9996      0.00000
    301       7.0437      0.00000
    302       7.0750      0.00000
    303       7.1476      0.00000
```

This single point took 1 min of wall time on 16 CPU cores. Its potentials at the atoms were these, and are compared with those of the old charge's relaxed cell. Its atoms are N 1 to 12, F 13 to 59, Al 60 to 67 and Dy 68 to 87.

```
       1 -66.3386       2 -66.2828       3 -66.3581       4 -66.3811       5 -66.3384
       6 -66.3168       7 -66.3781       8 -66.3575       9 -66.4193      10 -66.3760
      11 -66.3158      12 -66.2748      13 -81.7617      14 -81.3245      15 -81.1286
      16 -82.2758      17 -81.8962      18 -81.0595      19 -82.0851      20 -82.2210
      21 -82.3439      22 -81.4991      23 -81.6208      24 -81.8929      25 -81.6306
      26 -81.3154      27 -81.7013      28 -81.2319      29 -81.7346      30 -81.6568
      31 -81.4810      32 -81.1204      33 -81.0987      34 -82.4550      35 -82.4104
      36 -82.0708      37 -81.4397      38 -81.1884      39 -81.0593      40 -82.1810
      41 -81.8906      42 -80.9572      43 -81.6499      44 -82.4652      45 -82.4239
      46 -81.0394      47 -81.7211      48 -81.8600      49 -81.9181      50 -81.8383
      51 -82.3125      52 -81.4336      53 -81.5038      54 -81.7842      55 -81.7044
      56 -81.1003      57 -81.1356      58 -82.4480      59 -82.4336      60 -78.5316
      61 -78.5005      62 -78.7190      63 -78.7206      64 -78.5135      65 -78.5003
      66 -78.7801      67 -78.7589      68 -38.2771      69 -38.2305      70 -39.6218
      71 -39.7184      72 -39.6581      73 -38.7429      74 -38.8321      75 -38.7850
      76 -39.5157      77 -39.1999      78 -38.2492      79 -38.2806      80 -39.5814
      81 -39.5580      82 -38.5481      83 -39.6822      84 -38.7342      85 -38.7555
      86 -39.4334      87 -39.6031
```

Here p = 0.000, and C = −0.110 V with a scatter of 0.097 V, so the correction is 0.000 − 0.6372 × (0.000)² + 0.6372 × (−1.000)² − (−1.000)(−0.110) − (−1)(0.000) = +0.527 eV. Charge −1 then relaxes by (−1237.5716 + (0.527)) − (−1238.2358 + (0.209)) = 0.98 eV.

The level is the difference of the two formation energies, 11.13 − (6.81) = 4.32 eV above the valence band. Between the two relaxed structures the atoms move by ΔQ = √(Σ m Δr²) = 7.34 amu^½ Å, and the furthest by 0.67 Å. At charge 0 the electron is on a host Dy 2.2 Å away. ΔQ counts only the supercell's atoms, so the frequency takes the relaxation energies E′ before any correction, 0.885 eV at charge 0 and 0.664 eV at −1. Taking that one coordinate as harmonic, ħω = ħ√(2E′)/ΔQ is then 11.7 and 10.2 meV. The Huang–Rhys factors, the corrected energies over those, are 110.3 and 96.8. An emission band's width is √(8 ln 2) S_g ħω_g √(coth(ħω_e/2kT)/S_e), where g is the state that it ends in and e the one that it starts from.

| The carrier comes from or goes to the | Zero-phonon line (eV) | Absorption (eV) | Emission (eV) | Width at 300 K (eV) |
|---|---|---|---|---|
| conduction band | 5.13 − 4.32 = 0.81 | 0.81 + 1.29 = 2.10 ± 0.14 | 0.81 − 0.98 = −0.17 ± 0.10 (so no light) |  |
| valence band | 4.32 | 4.32 + 0.98 = 5.31 ± 0.10 | 4.32 − 1.29 = 3.03 ± 0.14 | 0.70 |

### The N vacancy (+2/+1)

Among the native defects, the two relaxed states gave these values.

| State | E_defect − E_perfect (eV) | Far atoms' constant (V) | E_corr (eV) | E_f against the pure elements, at E_F = 0 (eV) |
|---|---|---|---|---|
| N vacancy at +2 | 5.322 | 0.094 | 0.555 | 0.28 |
| N vacancy at +1 | 8.430 | 0.068 | 0.118 | 1.29 |

At charge +2, with the atoms of charge +1, VASP ended with these iterations and levels, in eV.

```
       N       E                     dE             d eps       ncg     rms          rms(c)
DAV:   1    -0.124764101172E+04   -0.12476E+04   -0.14910E-04   720   0.285E-02    0.256E-02
DAV:   2    -0.124764101408E+04   -0.23625E-05   -0.28465E-05   720   0.171E-02    0.189E-02
DAV:   3    -0.124764101486E+04   -0.77952E-06   -0.10873E-05   720   0.834E-03
   1 F= -.12476410E+04 E0= -.12476410E+04  d E =-.135778E-11  mag=     1.0000

  free  energy   TOTEN  =     -1247.64101486 eV
  energy  without entropy=    -1247.64101486  energy(sigma->0) =    -1247.64101486

 spin component 1
 k-point     1 :       0.2300   -0.2720    0.2500
  band No.  band energies     occupation
    292       1.3830      1.00000
    293       1.4378      1.00000
    294       1.4990      1.00000
    295       1.6724      1.00000
    296       1.8103      1.00000
    297       1.9837      1.00000
    298       5.4200      0.00000
    299       5.7864      0.00000
    300       5.9250      0.00000
    301       6.6608      0.00000
    302       6.8488      0.00000
    303       7.0077      0.00000
 spin component 2
 k-point     1 :       0.2300   -0.2720    0.2500
  band No.  band energies     occupation
    291       1.4091      1.00000
    292       1.4524      1.00000
    293       1.4996      1.00000
    294       1.6963      1.00000
    295       1.8318      1.00000
    296       2.0058      1.00000
    297       2.2001      0.00000
    298       5.7420      0.00000
    299       6.0384      0.00000
    300       6.1544      0.00000
    301       6.6908      0.00000
    302       6.8621      0.00000
```

This single point took 6 min of wall time on 16 CPU cores. Its potentials at the atoms were these, and are compared with those of the old charge's relaxed cell. Its atoms are N 1 to 11, F 12 to 59, Al 60 to 67 and Dy 68 to 87.

```
       1 -67.3187       2 -67.1606       3 -66.4743       4 -66.5825       5 -66.8773
       6 -66.2321       7 -66.2837       8 -66.5044       9 -66.4167      10 -66.3328
      11 -66.9038      12 -81.6977      13 -81.0995      14 -80.9964      15 -80.5766
      16 -82.2455      17 -82.0358      18 -80.6178      19 -81.6749      20 -82.3394
      21 -82.3490      22 -81.0099      23 -81.7556      24 -81.6735      25 -81.6428
      26 -81.3143      27 -81.9659      28 -81.1965      29 -81.3519      30 -81.5566
      31 -81.4855      32 -81.2554      33 -80.9124      34 -82.9139      35 -82.6591
      36 -81.6780      37 -80.9525      38 -80.9715      39 -80.5617      40 -81.9752
      41 -81.5883      42 -80.6452      43 -81.7230      44 -82.1749      45 -82.1020
      46 -80.9358      47 -81.6113      48 -81.7879      49 -81.9768      50 -81.6491
      51 -81.9264      52 -81.1150      53 -81.3084      54 -81.8977      55 -81.6454
      56 -80.9017      57 -81.4472      58 -82.3577      59 -82.3097      60 -78.6274
      61 -79.8988      62 -78.9252      63 -78.9542      64 -79.8670      65 -78.6525
      66 -78.6693      67 -78.6644      68 -39.1228      69 -38.2878      70 -39.1513
      71 -39.3642      72 -39.2392      73 -39.2901      74 -39.4207      75 -38.8513
      76 -39.3034      77 -39.5527      78 -38.1269      79 -38.2485      80 -39.2433
      81 -39.2234      82 -39.2213      83 -39.3577      84 -38.5726      85 -38.6699
      86 -39.8028      87 -39.3473
```

Here p = −0.708, and C = 0.079 V with a scatter of 0.081 V, so the correction is 0.118 − 0.6372 × (0.292)² + 0.6372 × (1.292)² − (1.292)(0.079) − (+1)(0.068) = +0.956 eV. Charge +2 then relaxes by (−1247.6410 + (0.956)) − (−1248.3547 + (0.555)) = 1.11 eV. At these atoms the hole is spread widely enough to count as a band's, so the defect's own relaxation energy may be larger than this.

At charge +1, with the atoms of charge +2, VASP ended with these iterations and levels, in eV.

```
       N       E                     dE             d eps       ncg     rms          rms(c)
...
DAV:   2    -0.124436878373E+04    0.36733E-01   -0.22801E+00   760   0.364E+00    0.608E+00
DAV:   3    -0.124435902694E+04    0.97568E-02   -0.70068E-01   712   0.252E+00    0.342E+00
DAV:   4    -0.124435652958E+04    0.24974E-02   -0.24013E-01   688   0.122E+00    0.105E+00
DAV:   5    -0.124435152372E+04    0.50059E-02   -0.26802E-02   656   0.430E-01    0.388E-01
DAV:   6    -0.124435177475E+04   -0.25103E-03   -0.39839E-03   736   0.162E-01    0.215E-01
DAV:   7    -0.124435175840E+04    0.16356E-04   -0.73970E-04   496   0.803E-02
   1 F= -.12443518E+04 E0= -.12443518E+04  d E =-.646917E-20

  free  energy   TOTEN  =     -1244.35175840 eV
  energy  without entropy=    -1244.35175840  energy(sigma->0) =    -1244.35175840

 k-point     1 :       0.2300   -0.2720    0.2500
  band No.  band energies     occupation
    292       1.9217      2.00000
    293       2.0088      2.00000
    294       2.1020      2.00000
    295       2.1907      2.00000
    296       2.3247      2.00000
    297       4.2531      2.00000
    298       6.7330      0.00000
    299       6.9282      0.00000
    300       6.9605      0.00000
    301       7.0218      0.00000
    302       7.0503      0.00000
    303       7.0631      0.00000
```

This single point took 2 min of wall time on 16 CPU cores. Its potentials at the atoms were these, and are compared with those of the old charge's relaxed cell. Its atoms are N 1 to 11, F 12 to 59, Al 60 to 67 and Dy 68 to 87.

```
       1 -66.1445       2 -65.9217       3 -66.0531       4 -66.0411       5 -65.9675
       6 -66.1416       7 -66.1298       8 -66.0429       9 -66.1315      10 -66.0698
      11 -65.9745      12 -82.1890      13 -81.6458      14 -81.5411      15 -81.1841
      16 -82.4201      17 -82.0942      18 -81.2755      19 -82.2616      20 -82.3304
      21 -82.2311      22 -81.5058      23 -81.9600      24 -81.7828      25 -81.7518
      26 -81.8908      27 -82.1445      28 -81.8470      29 -81.7863      30 -81.7670
      31 -81.5870      32 -80.8684      33 -80.9997      34 -82.2220      35 -81.9652
      36 -82.2612      37 -81.5915      38 -81.5391      39 -81.1323      40 -82.2969
      41 -82.1337      42 -81.2409      43 -82.1964      44 -82.1818      45 -82.2041
      46 -81.5528      47 -82.0813      48 -81.5805      49 -81.5577      50 -82.0011
      51 -82.2286      52 -81.7693      53 -81.7818      54 -81.9858      55 -81.8469
      56 -81.0051      57 -80.9124      58 -82.0973      59 -82.0057      60 -78.2008
      61 -78.1495      62 -78.4464      63 -78.3517      64 -78.3081      65 -78.2131
      66 -78.4279      67 -78.4852      68 -38.2265      69 -37.8602      70 -39.6524
      71 -39.9365      72 -39.7897      73 -39.7899      74 -38.5935      75 -38.5406
      76 -39.4363      77 -39.4397      78 -37.9752      79 -37.9398      80 -39.6152
      81 -39.8420      82 -39.7842      83 -39.7858      84 -38.7222      85 -38.5881
      86 -39.6379      87 -39.5170
```

Here p = −1.416, and C = −0.053 V with a scatter of 0.065 V, so the correction is 0.555 − 0.6372 × (0.584)² + 0.6372 × (−0.416)² − (−0.416)(−0.053) − (−1)(0.094) = +0.521 eV. Charge +1 then relaxes by (−1244.3518 + (0.521)) − (−1245.2474 + (0.118)) = 1.30 eV.

The level is the difference of the two formation energies, 1.29 − (0.28) = 1.01 eV above the valence band. Charge +2 is never the lowest, so it is metastable. A carrier spread out at the other charge's atoms, so the marked energies may be only bounds, with no band shape.

| The carrier comes from or goes to the | Zero-phonon line (eV) | Absorption (eV) | Emission (eV) | Width at 300 K (eV) |
|---|---|---|---|---|
| conduction band | 5.13 − 1.01 = 4.13 | 4.13 + 1.11 = 5.24 ± 0.13 or more | 4.13 − 1.30 = 2.83 ± 0.11 |  |
| valence band | 1.01 | 1.01 + 1.30 = 2.31 ± 0.11 | 1.01 − 1.11 = −0.11 ± 0.13 or less (so no light) |  |

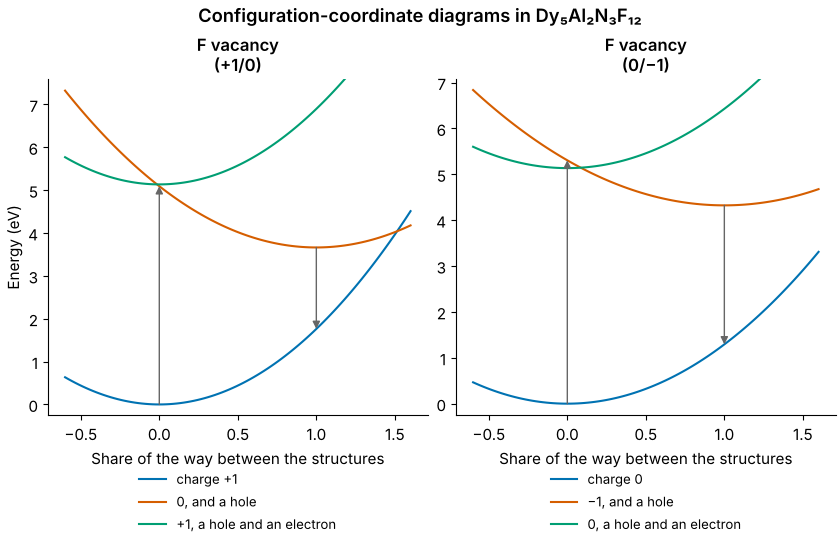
For two transitions that have a band shape, each charge state's energy along the straight line between the two relaxed structures, drawn as a parabola through its two calculated points. The arrow up is absorption of an electron from the valence band into the defect, and any arrow down is emission as a hole is caught. The green curve is the blue one raised by the gap.

### Limits

Only two points fix each parabola, so a large change of structure is described roughly. No transition's strength was calculated, nor the rate at which it would pass without light, so these are where bands would lie and not how bright they would be. An absorption above the gap would be hidden by the crystal's own. The error bars leave out the cell's size and the functional. The 4f shell of Dy is in the core, so its own absorption and emission are left out. The F interstitial (+1/0) is left out, as the orbital that would be filled or emptied is centred far from the defect.
